# Simulated properties of Ga3CoCl6, polymorph F1

The nominal charges in Ga3CoCl6 are Ga +1, Co +3 and Cl -1. A structure search gave the polymorphs and their orderings their names. “The learned potential” is the interatomic potential of that search. Our DFT code, like VASP, is a plane-wave DFT code. These logs supplement a report on the compound, whose other calculations supply the inputs that aren't derived here.

F1-1, one ordering of polymorph F1, as partly relaxed in r²SCAN+rVV10 with no U, in fractional coordinates:
P1; a 7.514, b 9.662, c 14.804, α 104.2, β 94.2, γ 104.5
Ga 0.976 0.465 0.169
Ga 0.308 0.884 0.122
Ga 0.308 0.515 0.035
Ga 0.980 0.246 0.964
Ga 0.965 0.513 0.869
Ga 0.690 0.401 0.991
Ga 0.094 0.712 0.624
Ga 0.050 0.629 0.403
Ga 0.241 0.428 0.526
Ga 0.883 0.380 0.621
Ga 0.886 0.296 0.390
Ga 0.702 0.562 0.499
Co 0.946 0.993 0.507
Co 0.002 0.491 0.021
Co 0.178 0.940 0.872
Co 0.975 0.500 0.511
Cl 0.851 0.253 0.224
Cl 0.019 0.737 0.088
Cl 0.649 0.162 0.889
Cl 0.394 0.924 0.988
Cl 0.161 0.162 0.850
Cl 0.511 0.531 0.924
Cl 0.924 0.741 0.841
Cl 0.501 0.751 0.149
Cl 0.986 0.056 0.022
Cl 0.702 0.400 0.745
Cl 0.460 0.353 0.088
Cl 0.240 0.567 0.287
Cl 0.978 0.912 0.648
Cl 0.662 0.768 0.456
Cl 0.339 0.074 0.235
Cl 0.167 0.878 0.433
Cl 0.236 0.211 0.565
Cl 0.436 0.383 0.406
Cl 0.859 0.051 0.364
Cl 0.328 0.835 0.749
Cl 0.758 0.127 0.591
Cl 0.821 0.605 0.270
Cl 0.516 0.588 0.623
Cl 0.144 0.447 0.753
Ga has 2 to 4 Cl at 2.11–2.51 Å; Co has 0 to 6 Cl at 2.26–2.55 Å; Ga–Co contacts of 2.23–2.32 Å.
By those neighbours, the Ga polyhedra share corners and edges with one another and form isolated groups; no two Co share an anion. All the bonds between cations and anions together form isolated groups and sheets.

A calculation below may use another cell or other axes, or relax the structure again.

## Magnetism of Ga3CoCl6, polymorph F1

These runs look for the magnetic ground state. They fix a Hubbard U, try several fillings of the open shells, and go on to compare spin orders where there are any to compare.

Starting structure, polymorph F1 (state F1-1), from a relaxation in r²SCAN+rVV10 that didn't meet its tolerances
atoms  volume (Å³ an atom)
40     24.957

Our DFT code, linear response in r²SCAN+U, polymorph F1, in a first state, with U in = Co 4.0 eV, cell repeated 1×1×1
Crystal: 40 atoms, lattice volume = 998.283 Å³
Co (atom 24 and its equivalents): n₀ = 7.2334, χ₀ = -0.0752 eV⁻¹, χ = -0.0571 eV⁻¹, U = 4.224 eV
Co (atom 25 and its equivalents): n₀ = 8.0874, χ₀ = -0.4580 eV⁻¹, χ = -0.1025 eV⁻¹, U = 7.570 eV
Co (atom 26 and its equivalents): n₀ = 7.2359, χ₀ = -0.0811 eV⁻¹, χ = -0.0604 eV⁻¹, U = 4.230 eV
Co (atom 27 and its equivalents): n₀ = 8.1823, χ₀ = -0.5068 eV⁻¹, χ = -0.0957 eV⁻¹, U = 8.475 eV

Our DFT code, linear response in r²SCAN+U, polymorph F1, in the lowest state of the search below, with U in = Co 6.12 eV, cell repeated 1×1×1
Crystal: 40 atoms, lattice volume = 998.283 Å³
Co (atom 24 and its equivalents): n₀ = 7.1865, χ₀ = -0.0548 eV⁻¹, χ = -0.0449 eV⁻¹, U = 4.041 eV
Co (atom 25 and its equivalents): n₀ = 8.0193, χ₀ = -0.3103 eV⁻¹, χ = -0.0965 eV⁻¹, U = 7.142 eV
Co (atom 26 and its equivalents): n₀ = 7.1860, χ₀ = -0.0580 eV⁻¹, χ = -0.0469 eV⁻¹, U = 4.081 eV
Co (atom 27 and its equivalents): n₀ = 8.1463, χ₀ = -0.4125 eV⁻¹, χ = -0.1021 eV⁻¹, U = 7.371 eV

U by element, polymorph F1. The U used comes from the state before the last search, as the mean over that element's sites, and the last column is how far it moves when recalculated in that search's lowest state
element  U used (eV)  from             change (eV)
Co       6.12         linear response  -0.46

Occupation-matrix control in r²SCAN+U, polymorph F1, Co with 7 electrons on two of the cell's four Co ions, over which the whole cell's energy is shared, while the others start as they last ended: 12 of 12 starts converged (the shell has 10 high-spin fillings), and the lowest 10 are listed
start                            above lowest (eV an ion)  gap (eV)  moments (μB)
↑ z2 xz yz x2-y2 xy, ↓ xz xy     0.0000                    1.82      Co |m| 0.75 to 2.74 Ga |m| 0.00 to 0.10
↑ z2 xz yz x2-y2 xy, ↓ xz yz     0.0000                    1.82      Co |m| 0.75 to 2.74 Ga |m| 0.00 to 0.10
↑ z2 xz yz x2-y2 xy, ↓ z2 xy     0.0000                    1.82      Co |m| 0.75 to 2.74 Ga |m| 0.00 to 0.10
↑ z2 xz yz x2-y2 xy, ↓ x2-y2 xy  0.0000                    1.82      Co |m| 0.75 to 2.74 Ga |m| 0.00 to 0.10
↑ z2 xz yz x2-y2 xy, ↓ yz x2-y2  0.0000                    1.82      Co |m| 0.75 to 2.74 Ga |m| 0.00 to 0.10
↑ z2 xz yz x2-y2 xy, ↓ xz x2-y2  0.0000                    1.82      Co |m| 0.75 to 2.74 Ga |m| 0.00 to 0.10
↑ z2 xz yz x2-y2 xy, ↓ yz xy     0.0089                    1.82      Co |m| 0.75 to 2.74 Ga |m| 0.00 to 0.10
↑ z2 xz yz x2-y2 xy, ↓ z2 yz     0.0089                    1.82      Co |m| 0.75 to 2.74 Ga |m| 0.00 to 0.10
↑ z2 xz yz x2-y2 xy, ↓ z2 xz     0.0151                    1.82      Co |m| 0.75 to 2.74 Ga |m| 0.00 to 0.10
↑ z2 xz yz x2-y2 xy, ↓ z2 x2-y2  0.6230                    1.82      Co |m| 0.01 to 2.80 Ga |m| 0.00 to 0.10

Occupation-matrix control in r²SCAN+U, polymorph F1, Co with 6 electrons on two of the cell's four Co ions, over which the whole cell's energy is shared, while the others start as they last ended: 9 of 9 starts converged (the shell has 5 high-spin fillings), and the lowest 9 are listed
start                         above lowest (eV an ion)  gap (eV)  moments (μB)
↑ z2 xz yz x2-y2 xy, ↓ z2     0.0000                    1.79      Co |m| 0.73 to 2.74 Ga |m| 0.00 to 0.10
↑ xz yz x2-y2 xy, ↓ xz xy     0.0001                    1.80      Co |m| 0.75 to 2.74 Ga |m| 0.00 to 0.10
↑ xz yz xy, ↓ xz yz xy        0.1015                    2.86      Co |m| 0.00 to 2.74
↑ yz x2-y2 xy, ↓ yz x2-y2 xy  0.1016                    2.86      Co |m| 0.00 to 2.74
↑ z2 xz yz x2-y2 xy, ↓ yz     0.2920                    0.48      Co |m| 0.76 to 2.74
↑ z2 xz yz x2-y2 xy, ↓ xz     0.2924                    0.48      Co |m| 0.77 to 2.74
↑ z2 xz yz x2-y2 xy, ↓ x2-y2  0.2924                    0.48      Co |m| 0.74 to 2.74
↑ z2 xz yz x2-y2 xy, ↓ xy     0.3046                    0.46      Co |m| 0.77 to 2.74
↑ xz yz x2-y2 xy, ↓ yz xy     0.3046                    0.46      Co |m| 0.76 to 2.74

Our DFT code, U-ramping in r²SCAN+U, polymorph F1 (some columns)
ramp step   1: up U = 0.0000 eV  F+E_penalty+E_count = -92055.61398504 eV  (n_scf = 49, accepted)
ramp step   2: up U = 0.2500 eV  F+E_penalty+E_count = -92055.16383301 eV  (n_scf = 20, accepted)
ramp step   3: up U = 0.5000 eV  F+E_penalty+E_count = -92054.71737320 eV  (n_scf = 20, accepted)
ramp step   4: up U = 1.0000 eV  F+E_penalty+E_count = -92053.83533285 eV  (n_scf = 28, accepted)
ramp step   6: up U = 2.2500 eV  F+E_penalty+E_count = -92051.69172775 eV  (n_scf = 36, accepted)
ramp step   7: up U = 3.0000 eV  F+E_penalty+E_count = -92050.44626446 eV  (n_scf = 38, accepted)
ramp step   8: up U = 3.7500 eV  F+E_penalty+E_count = -92049.23023785 eV  (n_scf = 55, accepted)
ramp step   9: up U = 4.5000 eV  F+E_penalty+E_count = -92048.04288279 eV  (n_scf = 73, accepted)
ramp step  10: up U = 5.2500 eV  F+E_penalty+E_count = -92046.88352934 eV  (n_scf = 53, accepted)
ramp step  11: up U = 6.0000 eV  F+E_penalty+E_count = — eV  (n_scf = 90, rejected: unconverged)
ramp step  12: up U = 5.6250 eV  F+E_penalty+E_count = -92046.31419541 eV  (n_scf = 74, accepted)
ramp step  13: up U = 6.0000 eV  F+E_penalty+E_count = — eV  (n_scf = 90, rejected: unconverged)
ramp step  14: up U = 5.8125 eV  F+E_penalty+E_count = — eV  (n_scf = 90, rejected: unconverged)
ramp step  15: up U = 5.7188 eV  F+E_penalty+E_count = -92046.17293625 eV  (n_scf = 52, accepted)
(the later steps, up to the full U, are left out; the next table has where the ramp ended)

The routes to the ground state at that U, polymorph F1. Each is named for its start, which the run is free to leave. The fillings tried have the nominal charge's count of electrons, or one within an electron of it. Where none of them beat the state that the search began with, an element's lowest filling is that state's
route                          E (eV)        gap (eV)  moments (μB)
lowest of all                  -92045.77682  1.822     Co +2.74,+1.09,+2.69,-0.75 Ga |m| 0.00 to 0.10
each element's lowest filling  -92045.77549  1.802     Co +2.74,+1.09,+2.69,+0.72 Ga |m| 0.00 to 0.10
Our code's search              -92045.73183  1.817     Co +2.74,+1.09,+2.69,+0.00 Ga |m| 0.00 to 0.10
U-ramping                      -92045.57319  2.862     Co +2.74,+0.00,+2.70,-0.00

Unlike fillings after relaxation of the cell and atoms in r²SCAN+U+D4, polymorph F1. The spin orders are calculated on filling 1
state      atoms  volume (Å³ an atom)  space group  E (eV)        gap (eV)  moments (μB)
filling 1  40     26.329               P1           -92049.94575  0.925     Co +2.76,+1.46,+2.73,+1.39 Ga |m| 0.00 to 0.13
filling 2  40     26.37                P1           -92049.93203  0.912     Co +2.76,+1.46,+2.73,+1.39 Ga |m| 0.00 to 0.13
filling 3  40     26.315               P1           -92047.90403  0.852     Co +0.95,+1.45,+0.94,+1.40 Ga |m| 0.00 to 0.13

The same in HSE06+D4, polymorph F1
state      E (eV)        gap (eV)  moments (μB)
filling 1  -91868.46995  2.775     Co +2.69,+0.27,+2.66,+0.01
filling 3  -91866.60291  1.943     Co +0.92,+0.23,+0.94,-0.00

The primitive cell to which the supercells and wavevectors below refer, and its spins, polymorph F1
a =   7.6646  -0.0321  -0.0549  (Å; length 7.665)
b =  -2.4961   9.5220   0.0155  (Å; length 9.844)
c =  -1.1144  -4.2030  14.4554  (Å; length 15.095)
element  fractional position   moment (μB)
Co       0.9392 0.9898 0.5067  +2.76
Co       0.0068 0.4957 0.0220  +1.46
Co       0.1703 0.9457 0.8790  +2.73
Co       0.9677 0.4988 0.5103  +1.39

Collinear spin orders in r²SCAN+U, polymorph F1: the lowest 14 of 28, each against parallel spins in its own supercell (rows of the matrix on the primitive cell)
supercell    spins     above parallel (meV a primitive cell)  gap (eV)
101/011/002  uududdud  -10.777                                1.17
101/011/002  ududdudu  -10.119                                1.17
100/010/001  uudd      -9.489                                 1.02
200/010/001  ududdudu  -8.940                                 1.11
100/011/002  uduududd  -8.582                                 1.07
100/011/002  uudddduu  -8.458                                 1.07
101/011/002  uudddduu  -8.111                                 1.17
200/010/001  uududdud  -7.366                                 1.11
100/010/001  uduu      -7.266                                 1.02
101/011/002  uduududd  -7.184                                 1.17
100/011/002  ududdudu  -5.350                                 1.08
100/011/002  uududdud  -5.010                                 1.08
200/010/001  uduududd  -4.911                                 1.07
200/010/001  uuuddddu  -3.858                                 1.07

The order that is called the lowest from here on, polymorph F1
uududdud in 101/011/002

Heisenberg fit, E = −Σ J s·s′ over pairs of unit spins within 7.85 Å, polymorph F1: 28 orders, rms energy 5.635 meV, rms miss of an order that is left out 1.798 meV
pair   distance (Å)  pairs a cell  J (meV)         error (meV)
Co–Co  4.91–4.91     1             -0.430          0.247
Co–Co  4.94–4.95     1             -0.369          0.247
Co–Co  5.31–5.31     1             0.877           0.248
Co–Co  5.80–5.80     1             -3.056          0.245
Co–Co  5.91–5.91     1             -0.265          0.251
Co–Co  5.97–5.97     1             1.402           0.243
Co–Co  7.01–7.01     1             0.124           0.226
Co–Co  7.39–7.39     1             -0.439          0.191
Co–Co  7.66–7.66     4             -0.229          0.062
Co–Co  7.71–7.72     1             not determined
Co–Co  7.78–7.78     1             not determined
Co–Co  7.85–7.85     1             not determined

Classical Monte Carlo on the fitted couplings, without anisotropy, polymorph F1. Those that aren't determined keep the damped fit's own values. The order parameter m is the root of the spins' share in their strongest wavevector, and the other columns are the largest cell's. χ is from the net moment's mean square with nothing subtracted, so in a cell with a net moment it grows with the cell
T (K)  m, 576 spins  m, 1280 spins  m, 3360 spins  C (k_B a spin)  χ (μB/T a spin)  net moment / saturation  wavevector
2      0.675         0.672          0.667          1.07            0.0674           0.006                    0.5 0.5 0.5
2.61   0.661         0.657          0.652          1.39            0.0607           0.007                    0.5 0.5 0.5
3.47   0.638         0.634          0.626          1.02            0.0675           0.008                    0.5 0.5 0.5
4.6    0.573         0.562          0.550          0.94            0.0708           0.009                    0.5 0.5 0.5
5.69   0.475         0.458          0.437          0.96            0.0608           0.009                    0.5 0.5 0.5
7.55   0.255         0.188          0.136          0.84            0.0607           0.011                    0.429 0.5 0.5
10     0.198         0.143          0.097          0.62            0.0575           0.012                    0.429 0.5 0.5
12.4   0.180         0.130          0.085          0.28            0.0516           0.013                    0.357 0.5 0.5
16.4   0.171         0.121          0.078          0.35            0.0432           0.014                    0.429 0.5 0.333

Peaks in that Monte Carlo, polymorph F1
spins  peak of m's variance (K)  maximum of smoothed C (K)  its height (k_B a spin)
576    6.61                      2.44                       1.27
1280   6.49                      2.61                       1.48
3360   6.59                      3.01                       1.52
peak of m's variance for 8 sets of couplings drawn from the fit's errors, each cooled through half as many temperatures, 576 spins (K): 8.19, 2.83, 6.09, 9.89, 8.1, 5.0, 8.92, 4.85
their standard deviation (K): 2.42
m at the lowest temperature (0.478 K), from the smallest cell to the largest: 0.713, 0.714, 0.713
the largest cell's strongest wavevector at the 40 temperatures below the peak: 0.5 0.5 0.5 at 40
its highest m there: 0.713

The lowest order after its own relaxation in r²SCAN+U+D4, polymorph F1. A supercell has its own k-mesh, so this energy doesn't compare with the primitive cell's
state         atoms  volume (Å³ an atom)  space group  E (eV)       gap (eV)  moments (μB)
lowest order  80     26.394               P1           -184099.981  1.166     Co +2.76,+1.46,-2.73,+1.40,-2.76,-1.46,+2.73,-1.40 Ga |m| 0.00 to 0.13



Our DFT code, the lowest of the runs with spin–orbit coupling, polymorph F1. Fully relativistic potentials give this energy a zero of its own.
r²SCAN+U gives a shell that isn't half full too little orbital moment, in an f shell by several times, so its orbital and total moments here are unreliable
Magnetization: |M| = 0.0000 μB,  M = (+0.0000, -0.0000, -0.0000) μB
E sigma→0 (E₀):  -184005.465000 eV
--- Hubbard shell moments (per corrected site; Tr N in electrons; μ in μ_B) ---
  shell 0 (Co): Tr N=7.1694  μ_S=(-0.0000, -0.0000, +2.8107)  μ_L=(-0.0032, -0.0014, +0.0983)  μ=(-0.0032, -0.0014, +2.9091)
  shell 1 (Co): Tr N=7.8831  μ_S=(-0.0002, +0.0003, +1.5274)  μ_L=(+0.0006, -0.0006, +0.0653)  μ=(+0.0004, -0.0003, +1.5928)
  shell 2 (Co): Tr N=7.1683  μ_S=(-0.0000, +0.0000, -2.8104)  μ_L=(-0.0000, +0.0018, -0.0964)  μ=(-0.0001, +0.0018, -2.9068)
  shell 3 (Co): Tr N=7.8978  μ_S=(-0.0004, +0.0000, +1.4427)  μ_L=(-0.0006, -0.0023, +0.0650)  μ=(-0.0010, -0.0023, +1.5077)
  shell 4 (Co): Tr N=7.1694  μ_S=(+0.0000, +0.0000, -2.8107)  μ_L=(+0.0032, +0.0014, -0.0983)  μ=(+0.0032, +0.0014, -2.9091)
  (the other shells' lines are left out)

Our DFT code, high-frequency dielectric response in HSE06, polymorph F1
The run left the spins that it started with, so it sets no share of exact exchange, and the final method is HSE06+D4.

On the structure relaxed in HSE06+D4, polymorph F1 (80 atoms, P1, 24.901 Å³ an atom). The gaps are between the points of a coarse k-mesh, and so are upper limits
method and order          E (eV)         gap (eV)  net moment (μB)  moments (μB)
HSE06+D4, lowest order    -183738.59346  3.057     0.0              Co +2.67,+0.01,-2.63,+0.00,-2.67,-0.01,+2.63,-0.00
HSE06+D4, parallel spins  -183738.59299  3.053     12.0             Co +2.67,-0.00,+2.63,+0.00,+2.67,-0.00,+2.63,+0.00
runs in which some moments turned over or changed size, to under a third, and which so ended in another state than they started in: that relaxation

The lowest order's own cell after that relaxation, and its moments over 0.3 μB, polymorph F1. Some moments turned over or were lost in that relaxation, so this is no longer the lowest order
a =  -5.1136  -9.3662  -0.0378  (Å; length 10.671)
b =   9.8931  -9.3429  -0.0283  (Å; length 13.608)
c =  -3.3940   5.2690  14.2022  (Å; length 15.524)
element  fractional position   moment (μB)
Co       0.7857 0.7298 0.5063  +2.67
Co       0.3785 0.5523 0.8739  -2.63
Co       0.2857 0.2298 0.5063  -2.67
Co       0.8786 0.0523 0.8739  +2.63

Our DFT code, HSE06+D4, polymorph F1: the lowest order once more, with slower mixing and whole bands filled, since none of the final hybrid runs ended in it. It is on the structure that r²SCAN+U+D4 relaxed, at 500 eV and on a 1×1×1 k-mesh
Crystal: 80 atoms, lattice volume = 2111.507 Å³
Magnetization: 0.0000 μB (392.0000 up, 392.0000 down)
Absolute magnetization: 13.8016 μB (∫|ρ↑−ρ↓|, with the PAW one-centre terms)
E sigma→0 (E₀):  -183736.911704 eV
gap on that mesh (eV): 2.769
element  moment in r²SCAN+U (μB)  in HSE06 (μB)
Co       +2.76                    +2.69
Co       +1.46                    +0.37
Co       -2.73                    -2.66
Co       +1.40                    +0.02
Co       -2.76                    -2.69
Co       -1.46                    -0.37
Co       +2.73                    +2.66
Co       -1.40                    -0.02
runs in which some moments turned over or changed size, to under a third, and which so ended in another state than they started in: this one

### Limits

An order is the lowest only among the collinear ones that were tried, and on the one state of the open shells that they started from. Any temperature is for classical spins with fitted couplings. For an open f shell that isn't half filled, those leave out the shell's large anisotropy, and the temperature is no prediction.

## Charges and bonding of Ga3CoCl6 in polymorph F1

Values are for ordering F1-1 (P1) alone. It stands for 100% of this polymorph's weight at 300 K, which includes any orderings that have no DFT of their own.

Bader's analysis divides space at the surfaces across which the electron density has no gradient, so that each nucleus has a basin. The basins were found in the density of all electrons, rebuilt from the projector-augmented waves, with the weights of Yu and Trinkle in critic2. The smooth valence density was then added up in them, since a grid can't resolve the cusps at the nuclei.

The cell has 40 atoms, and these vectors in Å, which fix the axes x, y and z and all fractional coordinates: a₁ = (7.5140, -0.0035, -0.0215); a₂ = (-2.4120, 9.3563, 0.0388); a₃ = (-1.0467, -4.0861, 14.1903). The density is that of r²SCAN+rVV10 in VASP at 600 eV, on a 3×2×2 mesh of k-points, and is tabulated on a grid of 128×162×250 points. A Hubbard U − J of 2.4 eV on the d shell of Co is added, as calculated in VASP for this composition, chosen within the range tried to match HSE06's moment, and the structure is kept as it was relaxed, without a U and with the relaxation's own spins. The spins are parallel, as in the relaxation, which need not be the lowest order.

```
       N       E                     dE             d eps       ncg     rms          rms(c)
DAV:   1     0.689469085320E+04    0.68947E+04   -0.18408E+05  9416   0.247E+03
DAV:   2     0.121288427170E+04   -0.56818E+04   -0.54213E+04 10952   0.822E+02
DAV:   3    -0.111905679422E+03   -0.13248E+04   -0.12348E+04 13844   0.533E+02
DAV:   4    -0.402368730278E+03   -0.29046E+03   -0.27259E+03 15048   0.306E+02
DAV:   5    -0.457846963522E+03   -0.55478E+02   -0.53780E+02 15048   0.159E+02
DAV:   6    -0.468388008040E+03   -0.10541E+02   -0.10278E+02 15096   0.516E+01    0.488E+01
DAV:   7    -0.361308470017E+03    0.10708E+03   -0.58761E+01 13320   0.758E+01    0.356E+01
DAV:   8    -0.356898629221E+03    0.44098E+01   -0.31314E+01 14920   0.796E+01    0.264E+01
DAV:   9    -0.358196461810E+03   -0.12978E+01   -0.75566E+00 14640   0.201E+01    0.171E+01
DAV:  10    -0.358515347992E+03   -0.31889E+00   -0.13610E+00 14928   0.910E+00    0.164E+01
DAV:  11    -0.359071604792E+03   -0.55626E+00   -0.42241E-01 15016   0.815E+00    0.153E+01
DAV:  12    -0.359813181760E+03   -0.74158E+00   -0.45695E+00 14568   0.479E+01    0.904E+00
DAV:  13    -0.360000303123E+03   -0.18712E+00   -0.30410E+00 14872   0.124E+01    0.749E+00
DAV:  14    -0.360652766187E+03   -0.65246E+00   -0.67051E-01 14768   0.137E+01    0.631E+00
DAV:  15    -0.361099976816E+03   -0.44721E+00   -0.39334E-01 14432   0.115E+01    0.507E+00
DAV:  16    -0.361168653804E+03   -0.68677E-01   -0.26933E-01 13984   0.130E+01    0.447E+00
DAV:  17    -0.361191744159E+03   -0.23090E-01   -0.11038E-01 14760   0.213E+00    0.473E+00
DAV:  18    -0.361193163495E+03   -0.14193E-02   -0.29177E-02 14544   0.179E+00    0.538E+00
DAV:  19    -0.361224971419E+03   -0.31808E-01   -0.13048E-01 13776   0.894E+00    0.379E+00
DAV:  20    -0.361231845889E+03   -0.68745E-02   -0.13647E-01 15064   0.465E+00    0.344E+00
DAV:  21    -0.361245344139E+03   -0.13498E-01   -0.25341E-02 13976   0.193E+00    0.367E+00
DAV:  22    -0.361252499857E+03   -0.71557E-02   -0.25375E-02 14768   0.299E+00    0.317E+00
DAV:  23    -0.361255767294E+03   -0.32674E-02   -0.16310E-02 14944   0.143E+00    0.287E+00
DAV:  24    -0.361258731897E+03   -0.29646E-02   -0.85907E-03 15000   0.159E+00    0.264E+00
DAV:  25    -0.361261477124E+03   -0.27452E-02   -0.87551E-03 14552   0.184E+00    0.213E+00
DAV:  26    -0.361262385307E+03   -0.90818E-03   -0.70256E-03 14512   0.930E-01    0.184E+00
DAV:  27    -0.361262111822E+03    0.27348E-03   -0.35415E-03 14368   0.868E-01    0.153E+00
DAV:  28    -0.361261438426E+03    0.67340E-03   -0.26500E-03 13664   0.101E+00    0.113E+00
DAV:  29    -0.361260988715E+03    0.44971E-03   -0.27274E-03 13920   0.870E-01    0.778E-01
DAV:  30    -0.361260835046E+03    0.15367E-03   -0.14589E-03 14648   0.520E-01    0.641E-01
DAV:  31    -0.361260711044E+03    0.12400E-03   -0.67675E-04 12880   0.227E-01    0.625E-01
DAV:  32    -0.361260537856E+03    0.17319E-03   -0.34423E-04 10384   0.219E-01    0.483E-01
DAV:  33    -0.361260058694E+03    0.47916E-03   -0.11311E-03 14280   0.789E-01    0.111E-01
DAV:  34    -0.361260178544E+03   -0.11985E-03   -0.43656E-04 11784   0.236E-01    0.967E-02
DAV:  35    -0.361260220297E+03   -0.41752E-04   -0.13724E-04  7888   0.154E-01    0.865E-02
DAV:  36    -0.361260178923E+03    0.41374E-04   -0.20792E-04  9816   0.302E-01    0.165E-01
DAV:  37    -0.361260322485E+03   -0.14356E-03   -0.10140E-04  8344   0.155E-01    0.956E-02
DAV:  38    -0.361260415568E+03   -0.93083E-04   -0.45443E-05  6832   0.147E-01    0.102E-01
DAV:  39    -0.361260480074E+03   -0.64506E-04   -0.11734E-04  8304   0.110E-01    0.989E-02
DAV:  40    -0.361260505171E+03   -0.25097E-04   -0.42963E-05  6968   0.726E-02    0.933E-02
DAV:  41    -0.361260881448E+03   -0.37628E-03   -0.21611E-04  8288   0.348E-01    0.702E-02
DAV:  42    -0.361260946537E+03   -0.65090E-04   -0.78343E-05  7344   0.868E-02    0.668E-02
DAV:  43    -0.361260980926E+03   -0.34388E-04   -0.45779E-05  6936   0.755E-02    0.689E-02
DAV:  44    -0.361261229052E+03   -0.24813E-03   -0.14548E-04  7696   0.262E-01    0.683E-02
DAV:  45    -0.361261512179E+03   -0.28313E-03   -0.35714E-04  9224   0.322E-01    0.639E-02
DAV:  46    -0.361261625068E+03   -0.11289E-03   -0.89548E-05  7784   0.865E-02    0.553E-02
DAV:  47    -0.361261896042E+03   -0.27097E-03   -0.26155E-04  8616   0.376E-01    0.542E-02
DAV:  48    -0.361262121597E+03   -0.22556E-03   -0.15326E-03 11824   0.824E-01    0.797E-02
DAV:  49    -0.361262513609E+03   -0.39201E-03   -0.52140E-04 10016   0.103E-01    0.705E-02
DAV:  50    -0.361262535781E+03   -0.22172E-04   -0.23852E-05  7008   0.628E-02    0.660E-02
DAV:  51    -0.361262563237E+03   -0.27456E-04   -0.64381E-06  6008   0.737E-02    0.644E-02
DAV:  52    -0.361262940162E+03   -0.37693E-03   -0.98569E-04 10312   0.723E-01    0.646E-02
DAV:  53    -0.361263177177E+03   -0.23701E-03   -0.42269E-04  9392   0.199E-01    0.565E-02
DAV:  54    -0.361263193192E+03   -0.16015E-04   -0.69962E-05  8376   0.474E-02    0.554E-02
DAV:  55    -0.361263106736E+03    0.86456E-04   -0.13823E-05  6408   0.117E-01    0.538E-02
DAV:  56    -0.361263120866E+03   -0.14130E-04   -0.45089E-06  5920   0.319E-02    0.539E-02
DAV:  57    -0.361262975368E+03    0.14550E-03   -0.19195E-05  6576   0.120E-01    0.706E-02
DAV:  58    -0.361263080404E+03   -0.10504E-03   -0.10020E-05  5920   0.116E-01    0.664E-02
DAV:  59    -0.361263201400E+03   -0.12100E-03   -0.92985E-05  9136   0.144E-01    0.536E-02
DAV:  60    -0.361263258191E+03   -0.56790E-04   -0.10228E-05  5840   0.831E-02    0.687E-02
DAV:  61    -0.361263239949E+03    0.18241E-04   -0.16830E-04  9680   0.344E-01    0.145E-01
DAV:  62    -0.361263209773E+03    0.30176E-04   -0.18108E-04  9800   0.182E-01    0.191E-01
DAV:  63    -0.361263241364E+03   -0.31591E-04   -0.12312E-05  5856   0.914E-02    0.181E-01
DAV:  64    -0.361263275751E+03   -0.34387E-04   -0.27581E-05  6272   0.735E-02    0.177E-01
DAV:  65    -0.361263287520E+03   -0.11769E-04   -0.13047E-05  5944   0.434E-02
   1 F= -.36126329E+03 E0= -.36126329E+03  d E =-.309468E-37  mag=     5.9995
```

This is critic2's table, with the atoms in order of atomic number. Volumes are in bohr³, each of 0.14818 Å³. The last column has the valence electrons in each basin, and the columns cp, ncp and mult, which label the sites, aren't used. Nor are Pop and Lap, the sums of the whole density and its Laplacian, which the cusps spoil.

```
* Integrated atomic properties
# Integrable properties 1 to 4
# Id   cp   ncp   Name  Z   mult     Volume            Pop             Lap          electrons
  1    1    1      Cl   17  --   2.23424600E+02  1.92509751E+01 -6.76051908E-01  7.59237599E+00
  2    2    2      Cl   17  --   1.98023812E+02  1.72906930E+01  1.04121308E+00  7.54478195E+00
  3    3    3      Cl   17  --   2.24343421E+02  1.81190317E+01  7.68039235E-01  7.59783311E+00
  4    4    4      Cl   17  --   2.16154623E+02  1.73874116E+01  6.30238816E-01  7.57754638E+00
  5    5    5      Cl   17  --   2.04242999E+02  1.72930829E+01 -1.78539066E-01  7.59649925E+00
  6    6    6      Cl   17  --   2.07263014E+02  1.77879851E+01 -1.45773656E-01  7.57988156E+00
  7    7    7      Cl   17  --   2.13457929E+02  1.75985126E+01  5.40888957E-01  7.61489366E+00
  8    8    8      Cl   17  --   2.25662375E+02  1.73846563E+01 -3.15180676E-01  7.55313466E+00
  9    9    9      Cl   17  --   2.29836441E+02  1.74732027E+01  1.09168139E-02  7.60783231E+00
  10   10   10     Cl   17  --   1.95433428E+02  1.77466987E+01 -3.77922661E-01  7.58474143E+00
  11   11   11     Cl   17  --   2.09628206E+02  1.79920430E+01  7.12701601E-01  7.59102988E+00
  12   12   12     Cl   17  --   2.02956809E+02  1.79099417E+01 -4.75764580E-01  7.59811962E+00
  13   13   13     Cl   17  --   2.01964145E+02  1.77167879E+01 -1.42207337E+00  7.61010923E+00
  14   14   14     Cl   17  --   2.11857430E+02  1.74888886E+01  4.48792880E+00  7.61592298E+00
  15   15   15     Cl   17  --   2.62855686E+02  1.74595621E+01 -5.29218855E-02  7.53440271E+00
  16   16   16     Cl   17  --   2.29324986E+02  1.75796614E+01 -3.21959590E-01  7.59746071E+00
  17   17   17     Cl   17  --   2.20404333E+02  1.80095391E+01 -2.25313564E-01  7.62086891E+00
  18   18   18     Cl   17  --   2.12698026E+02  1.74737253E+01 -4.08489258E-01  7.60823903E+00
  19   19   19     Cl   17  --   2.31833323E+02  1.81252921E+01  7.05197959E-01  7.58009031E+00
  20   20   20     Cl   17  --   2.34557678E+02  1.81542296E+01  5.22581799E-01  7.57789517E+00
  21   21   21     Cl   17  --   2.35703655E+02  1.73798269E+01 -4.89300914E-01  7.59503728E+00
  22   22   22     Cl   17  --   1.99789910E+02  1.75507697E+01  2.72878069E-01  7.60082197E+00
  23   23   23     Cl   17  --   2.04696112E+02  1.75643670E+01 -2.95903113E-01  7.59472154E+00
  24   24   24     Cl   17  --   1.92701927E+02  1.73089577E+01 -1.26704596E-01  7.61069236E+00
  25   25   25     Co   27  --   7.09018055E+01  2.77634034E+01  4.45148641E-01  1.57184410E+01
  26   26   26     Co   27  --   9.14340430E+01  2.64189789E+01  8.19115657E-01  1.72311592E+01
  27   27   27     Co   27  --   7.89970327E+01  2.57117658E+01  3.43709020E-01  1.57396478E+01
  28   28   28     Co   27  --   1.01131957E+02  2.77587329E+01 -6.50923751E-01  1.75707459E+01
  29   29   29     Ga   31  --   1.00592188E+02  2.93896568E+01 -3.97761443E-01  1.20038530E+01
  30   30   30     Ga   31  --   7.56103775E+01  2.81873398E+01  8.38248560E-02  1.13861784E+01
  31   31   31     Ga   31  --   1.02136274E+02  2.88590463E+01 -2.33225906E-01  1.20678901E+01
  32   32   32     Ga   31  --   9.43806098E+01  2.93396438E+01 -5.98857137E-01  1.19499017E+01
  33   33   33     Ga   31  --   1.05708111E+02  2.93213567E+01 -1.38602821E+00  1.20456648E+01
  34   34   34     Ga   31  --   9.70412179E+01  2.92048480E+01  2.81074279E-02  1.19913776E+01
  35   35   35     Ga   31  --   1.14631485E+02  3.06357386E+01  1.36494062E-02  1.20527865E+01
  36   36   36     Ga   31  --   9.76409182E+01  2.94294699E+01  6.94517938E-01  1.19978548E+01
  37   37   37     Ga   31  --   9.75007375E+01  2.90725085E+01  3.70904705E-01  1.19919622E+01
  38   38   38     Ga   31  --   1.02500075E+02  2.90818614E+01  1.96261056E-01  1.20049249E+01
  39   39   39     Ga   31  --   1.21838190E+02  2.88749704E+01  5.96633578E-01  1.20884842E+01
  40   40   40     Ga   31  --   9.58797514E+01  3.25738083E+01 -4.50576214E+00  1.19742008E+01
------------------------------------------------------------------------------------------------
  Sum                            6.73673964E+03  8.86668971E+02 -1.80193638E-11  3.92000005E+02
```

critic2 took 20.4 s, reading the grids included, with 16 threads (AMD EPYC).

The basins hold 392.000 of the cell's 392 valence electrons, and fill 998.28 of its 998.28 Å³. An atom's charge is the valence count that the calculation gives it, less the electrons N in its basin. Its radius is that of a sphere of the basin's volume.

The moments are sums of VASP's spin density in soft-edged spheres round the atoms, as large as can be without overlapping (radii Co 1.01 Å). They miss the spin between the spheres, so they can lie below VASP's projected moments.

| Site | Atoms | Fractional position | Valence | N | Charge (e) | Volume (Å³) | Radius (Å) | Moment in a sphere (μB) |
| --- | --- | --- | --- | --- | --- | --- | --- | --- |
| Ga1 | 1 | 0.976 0.465 0.169 | 13 | 12.004 | +0.996 | 14.91 | 1.53 | 0.00 |
| Ga2 | 1 | 0.308 0.884 0.122 | 13 | 11.386 | +1.614 | 11.20 | 1.39 | 0.00 |
| Ga3 | 1 | 0.308 0.515 0.035 | 13 | 12.068 | +0.932 | 15.13 | 1.53 | 0.00 |
| Ga4 | 1 | 0.980 0.246 0.964 | 13 | 11.950 | +1.050 | 13.99 | 1.49 | 0.00 |
| Ga5 | 1 | 0.965 0.513 0.869 | 13 | 12.046 | +0.954 | 15.66 | 1.55 | 0.00 |
| Ga6 | 1 | 0.690 0.401 0.991 | 13 | 11.991 | +1.009 | 14.38 | 1.51 | 0.00 |
| Ga7 | 1 | 0.094 0.712 0.624 | 13 | 12.053 | +0.947 | 16.99 | 1.59 | 0.00 |
| Ga8 | 1 | 0.050 0.629 0.403 | 13 | 11.998 | +1.002 | 14.47 | 1.51 | 0.00 |
| Ga9 | 1 | 0.241 0.428 0.526 | 13 | 11.992 | +1.008 | 14.45 | 1.51 | 0.00 |
| Ga10 | 1 | 0.883 0.380 0.621 | 13 | 12.005 | +0.995 | 15.19 | 1.54 | 0.00 |
| Ga11 | 1 | 0.886 0.296 0.390 | 13 | 12.088 | +0.912 | 18.05 | 1.63 | 0.00 |
| Ga12 | 1 | 0.702 0.562 0.499 | 13 | 11.974 | +1.026 | 14.21 | 1.50 | 0.00 |
| Co1 | 1 | 0.946 0.993 0.507 | 17 | 15.718 | +1.282 | 10.51 | 1.36 | +2.64 |
| Co2 | 1 | 0.002 0.491 0.021 | 17 | 17.231 | -0.231 | 13.55 | 1.48 | 0.00 |
| Co3 | 1 | 0.178 0.940 0.872 | 17 | 15.740 | +1.260 | 11.71 | 1.41 | +2.61 |
| Co4 | 1 | 0.975 0.500 0.511 | 17 | 17.571 | -0.571 | 14.99 | 1.53 | 0.00 |
| Cl1 | 1 | 0.851 0.253 0.224 | 7 | 7.592 | -0.592 | 33.11 | 1.99 | 0.00 |
| Cl2 | 1 | 0.019 0.737 0.088 | 7 | 7.545 | -0.545 | 29.34 | 1.91 | 0.00 |
| Cl3 | 1 | 0.649 0.162 0.889 | 7 | 7.598 | -0.598 | 33.24 | 1.99 | 0.00 |
| Cl4 | 1 | 0.394 0.924 0.988 | 7 | 7.577 | -0.577 | 32.03 | 1.97 | +0.03 |
| Cl5 | 1 | 0.161 0.162 0.850 | 7 | 7.596 | -0.596 | 30.27 | 1.93 | +0.03 |
| Cl6 | 1 | 0.511 0.531 0.924 | 7 | 7.580 | -0.580 | 30.71 | 1.94 | 0.00 |
| Cl7 | 1 | 0.924 0.741 0.841 | 7 | 7.615 | -0.615 | 31.63 | 1.96 | +0.04 |
| Cl8 | 1 | 0.501 0.751 0.149 | 7 | 7.553 | -0.553 | 33.44 | 2.00 | 0.00 |
| Cl9 | 1 | 0.986 0.056 0.022 | 7 | 7.608 | -0.608 | 34.06 | 2.01 | +0.02 |
| Cl10 | 1 | 0.702 0.400 0.745 | 7 | 7.585 | -0.585 | 28.96 | 1.91 | 0.00 |
| Cl11 | 1 | 0.460 0.353 0.088 | 7 | 7.591 | -0.591 | 31.06 | 1.95 | 0.00 |
| Cl12 | 1 | 0.240 0.567 0.287 | 7 | 7.598 | -0.598 | 30.08 | 1.93 | 0.00 |
| Cl13 | 1 | 0.978 0.912 0.648 | 7 | 7.610 | -0.610 | 29.93 | 1.93 | +0.03 |
| Cl14 | 1 | 0.662 0.768 0.456 | 7 | 7.616 | -0.616 | 31.39 | 1.96 | +0.03 |
| Cl15 | 1 | 0.339 0.074 0.235 | 7 | 7.534 | -0.534 | 38.95 | 2.10 | 0.00 |
| Cl16 | 1 | 0.167 0.878 0.433 | 7 | 7.598 | -0.598 | 33.98 | 2.01 | +0.03 |
| Cl17 | 1 | 0.236 0.211 0.565 | 7 | 7.621 | -0.621 | 32.66 | 1.98 | +0.02 |
| Cl18 | 1 | 0.436 0.383 0.406 | 7 | 7.608 | -0.608 | 31.52 | 1.96 | 0.00 |
| Cl19 | 1 | 0.859 0.051 0.364 | 7 | 7.580 | -0.580 | 34.35 | 2.02 | +0.03 |
| Cl20 | 1 | 0.328 0.835 0.749 | 7 | 7.578 | -0.578 | 34.76 | 2.02 | +0.04 |
| Cl21 | 1 | 0.758 0.127 0.591 | 7 | 7.595 | -0.595 | 34.93 | 2.03 | +0.03 |
| Cl22 | 1 | 0.821 0.605 0.270 | 7 | 7.601 | -0.601 | 29.61 | 1.92 | 0.00 |
| Cl23 | 1 | 0.516 0.588 0.623 | 7 | 7.595 | -0.595 | 30.33 | 1.93 | 0.00 |
| Cl24 | 1 | 0.144 0.447 0.753 | 7 | 7.611 | -0.611 | 28.56 | 1.90 | 0.00 |

For an error bar the charges were found again in r²SCAN+U with lighter settings: 500 eV, a 2×1×1 mesh, a grid of 108×144×216 points and no rVV10.

```
* Integrated atomic properties
# Integrable properties 1 to 4
# Id   cp   ncp   Name  Z   mult     Volume            Pop             Lap          electrons
  1    1    1      Cl   17  --   2.23568476E+02  1.72755494E+01 -1.54071284E-01  7.59362927E+00
  2    2    2      Cl   17  --   1.98296169E+02  1.87071667E+01  2.26475988E-01  7.54262457E+00
  3    3    3      Cl   17  --   2.24375318E+02  1.86672360E+01  1.90174136E-01  7.59938891E+00
  4    4    4      Cl   17  --   2.16305386E+02  1.71759443E+01 -5.70353616E-01  7.57697213E+00
  5    5    5      Cl   17  --   2.04467185E+02  1.71117093E+01  2.30243421E-01  7.59671249E+00
  6    6    6      Cl   17  --   2.07085810E+02  1.71727063E+01 -4.49542616E-01  7.58029658E+00
  7    7    7      Cl   17  --   2.13692915E+02  1.79802072E+01  1.98247916E+00  7.61569761E+00
  8    8    8      Cl   17  --   2.25643939E+02  1.87134166E+01  3.96793256E-01  7.55287160E+00
  9    9    9      Cl   17  --   2.29738681E+02  1.73448460E+01  1.67771083E-01  7.60444529E+00
  10   10   10     Cl   17  --   1.95229128E+02  1.77859262E+01  5.88535844E-01  7.58523324E+00
  11   11   11     Cl   17  --   2.09672990E+02  1.81464934E+01 -8.57227308E-01  7.59098590E+00
  12   12   12     Cl   17  --   2.02573328E+02  1.81310921E+01  5.26534945E-01  7.59798758E+00
  13   13   13     Cl   17  --   2.02176061E+02  1.73305554E+01  1.32273711E-01  7.61101345E+00
  14   14   14     Cl   17  --   2.11910705E+02  1.70571203E+01  8.86002304E+00  7.61833072E+00
  15   15   15     Cl   17  --   2.62878757E+02  1.75496865E+01 -2.34790301E-02  7.53366883E+00
  16   16   16     Cl   17  --   2.29538875E+02  1.72471671E+01  3.65657824E-01  7.59947019E+00
  17   17   17     Cl   17  --   2.20558367E+02  1.73675444E+01  2.91953853E-01  7.62388869E+00
  18   18   18     Cl   17  --   2.12658755E+02  1.76579840E+01  4.03057591E-01  7.60867787E+00
  19   19   19     Cl   17  --   2.32080809E+02  1.71597961E+01 -1.39416685E-01  7.58119797E+00
  20   20   20     Cl   17  --   2.34651313E+02  1.72027159E+01 -7.50145070E-02  7.57746429E+00
  21   21   21     Cl   17  --   2.35823469E+02  1.73756909E+01  1.16825884E-01  7.59589988E+00
  22   22   22     Cl   17  --   1.99670400E+02  1.73062678E+01 -1.68046955E+00  7.59985469E+00
  23   23   23     Cl   17  --   2.04378009E+02  1.72504309E+01  8.92655722E-01  7.59473848E+00
  24   24   24     Cl   17  --   1.92547859E+02  1.70971257E+01 -6.31940263E-01  7.61036211E+00
  25   25   25     Co   27  --   7.06201908E+01  2.51253998E+01 -7.52579251E-02  1.57114781E+01
  26   26   26     Co   27  --   9.09235948E+01  2.63265319E+01 -3.15308254E-01  1.72188975E+01
  27   27   27     Co   27  --   7.89122609E+01  2.49862514E+01  1.03262316E-01  1.57371972E+01
  28   28   28     Co   27  --   1.00606242E+02  2.72119909E+01 -1.41640345E+00  1.75501895E+01
  29   29   29     Ga   31  --   1.00704647E+02  2.86074985E+01  4.34110843E-01  1.20073629E+01
  30   30   30     Ga   31  --   7.58000325E+01  2.83472112E+01 -2.80073683E-01  1.13904674E+01
  31   31   31     Ga   31  --   1.01892400E+02  2.90821053E+01 -3.25181366E-01  1.20672155E+01
  32   32   32     Ga   31  --   9.48039337E+01  2.91394550E+01  1.94829613E-01  1.19567627E+01
  33   33   33     Ga   31  --   1.05848399E+02  2.92535231E+01 -2.52301426E+00  1.20488859E+01
  34   34   34     Ga   31  --   9.67760263E+01  2.92245713E+01 -8.09840565E-02  1.19918810E+01
  35   35   35     Ga   31  --   1.14918871E+02  2.91390128E+01  1.50015612E-01  1.20574286E+01
  36   36   36     Ga   31  --   9.79457734E+01  2.87684882E+01  8.79733920E-02  1.20035121E+01
  37   37   37     Ga   31  --   9.71953727E+01  2.87987769E+01 -7.69587717E-02  1.19927757E+01
  38   38   38     Ga   31  --   1.02706928E+02  2.86162009E+01  1.32276643E-01  1.20080995E+01
  39   39   39     Ga   31  --   1.21974483E+02  2.88208718E+01  3.94691268E-01  1.20918736E+01
  40   40   40     Ga   31  --   9.55877797E+01  3.60217281E+01 -7.19391852E+00  1.19745578E+01
------------------------------------------------------------------------------------------------
  Sum                            6.73673964E+03  8.79283996E+02 -3.83248988E-12  3.91999998E+02
```

critic2 took 11.6 s, reading the grids included, with 16 threads (AMD EPYC).

Then they were found with those settings in the hybrid HSE06, with no U.

```
       N       E                     dE             d eps       ncg     rms          rms(c)
DAV:   1    -0.179007161157E+03   -0.17901E+03   -0.45603E+00  3056   0.240E+01    0.386E+00
DAV:   2    -0.179175438832E+03   -0.16828E+00   -0.16284E+00  3184   0.974E+00    0.541E+00
DAV:   3    -0.179200754523E+03   -0.25316E-01   -0.26026E-01  3392   0.502E+00    0.589E+00
DAV:   4    -0.179206288247E+03   -0.55337E-02   -0.42919E-02  3016   0.153E+00    0.510E+00
DAV:   5    -0.179209226945E+03   -0.29387E-02   -0.13800E-02  1760   0.129E+00    0.417E+00
DAV:   6    -0.179211228173E+03   -0.20012E-02   -0.49674E-03  1440   0.809E-01    0.330E+00
DAV:   7    -0.179212617178E+03   -0.13890E-02   -0.28975E-03  1344   0.716E-01    0.260E+00
DAV:   8    -0.179213646476E+03   -0.10293E-02   -0.25246E-03  1224   0.664E-01    0.200E+00
DAV:   9    -0.179214434445E+03   -0.78797E-03   -0.24781E-03  1240   0.650E-01    0.155E+00
DAV:  10    -0.179215085201E+03   -0.65076E-03   -0.25364E-03  1208   0.565E-01    0.122E+00
DAV:  11    -0.179215563791E+03   -0.47859E-03   -0.16948E-03  1096   0.576E-01    0.936E-01
DAV:  12    -0.179215965234E+03   -0.40144E-03   -0.16336E-03  1112   0.499E-01    0.748E-01
DAV:  13    -0.179216381655E+03   -0.41642E-03   -0.20732E-03  1008   0.488E-01    0.608E-01
DAV:  14    -0.179216687807E+03   -0.30615E-03   -0.91604E-04  1024   0.435E-01
   1 F= -.17921669E+03 E0= -.17921669E+03  d E =-.599551E-14  mag=     6.0000
```

```
* Integrated atomic properties
# Integrable properties 1 to 4
# Id   cp   ncp   Name  Z   mult     Volume            Pop             Lap          electrons
  1    1    1      Cl   17  --   2.24111688E+02  1.72881984E+01 -1.04797729E-01  7.60630580E+00
  2    2    2      Cl   17  --   1.98582671E+02  1.87142915E+01  1.27517316E-01  7.54948494E+00
  3    3    3      Cl   17  --   2.24902997E+02  1.86807430E+01  1.63614074E-01  7.61275739E+00
  4    4    4      Cl   17  --   2.16382486E+02  1.71788242E+01 -5.84359401E-01  7.57979922E+00
  5    5    5      Cl   17  --   2.04493485E+02  1.71160833E+01  2.85800937E-01  7.60109463E+00
  6    6    6      Cl   17  --   2.07491503E+02  1.71842583E+01 -4.26262865E-01  7.59181552E+00
  7    7    7      Cl   17  --   2.13891907E+02  1.79840787E+01  2.33538365E+00  7.61951977E+00
  8    8    8      Cl   17  --   2.26050807E+02  1.87237308E+01  4.51885674E-01  7.56307034E+00
  9    9    9      Cl   17  --   2.29788371E+02  1.73519535E+01  1.50305401E-01  7.61118689E+00
  10   10   10     Cl   17  --   1.95473728E+02  1.77969446E+01  4.76375412E-01  7.59622687E+00
  11   11   11     Cl   17  --   2.10143156E+02  1.81578932E+01 -8.41940332E-01  7.60233505E+00
  12   12   12     Cl   17  --   2.02871355E+02  1.81419168E+01  5.71771856E-01  7.60888632E+00
  13   13   13     Cl   17  --   2.02222904E+02  1.73367198E+01  6.29478055E-02  7.61701052E+00
  14   14   14     Cl   17  --   2.11953988E+02  1.70625697E+01  9.01465115E+00  7.62387183E+00
  15   15   15     Cl   17  --   2.63234193E+02  1.75566680E+01 -2.46392996E-02  7.54081810E+00
  16   16   16     Cl   17  --   2.29790863E+02  1.72523345E+01  3.63651595E-01  7.60448005E+00
  17   17   17     Cl   17  --   2.20697309E+02  1.73731038E+01  3.07103553E-01  7.62958908E+00
  18   18   18     Cl   17  --   2.13125871E+02  1.76694648E+01  3.97062530E-01  7.62030607E+00
  19   19   19     Cl   17  --   2.32446228E+02  1.71666942E+01 -1.37077209E-01  7.58812097E+00
  20   20   20     Cl   17  --   2.35072274E+02  1.72091757E+01 -4.92173525E-02  7.58338024E+00
  21   21   21     Cl   17  --   2.36102119E+02  1.73805621E+01  1.66659183E-01  7.60066882E+00
  22   22   22     Cl   17  --   1.99860603E+02  1.73168404E+01 -1.63947133E+00  7.61039228E+00
  23   23   23     Cl   17  --   2.04554469E+02  1.72615444E+01  1.00347309E+00  7.60592116E+00
  24   24   24     Cl   17  --   1.92906221E+02  1.71097875E+01 -5.82822253E-01  7.62298254E+00
  25   25   25     Co   27  --   7.12211478E+01  2.51364099E+01 -6.08124745E-02  1.57224557E+01
  26   26   26     Co   27  --   9.45453785E+01  2.64409240E+01 -3.33446710E-01  1.73322802E+01
  27   27   27     Co   27  --   7.93231940E+01  2.49928746E+01  3.85318258E-02  1.57439153E+01
  28   28   28     Co   27  --   1.05111879E+02  2.73442190E+01 -2.41300483E+00  1.76832109E+01
  29   29   29     Ga   31  --   9.94622405E+01  2.85674766E+01  3.36757238E-01  1.19676369E+01
  30   30   30     Ga   31  --   7.48671345E+01  2.83244471E+01 -3.17286908E-01  1.13680134E+01
  31   31   31     Ga   31  --   1.00629890E+02  2.90421016E+01 -2.23565084E-01  1.20276457E+01
  32   32   32     Ga   31  --   9.35044328E+01  2.90990011E+01  2.10618038E-01  1.19166881E+01
  33   33   33     Ga   31  --   1.04470166E+02  2.92121774E+01 -2.71821477E+00  1.20079876E+01
  34   34   34     Ga   31  --   9.54582391E+01  2.91836037E+01 -5.84904580E-02  1.19513571E+01
  35   35   35     Ga   31  --   1.13123965E+02  2.90949006E+01  1.22735406E-01  1.20133661E+01
  36   36   36     Ga   31  --   9.68140237E+01  2.87310731E+01 -2.39263348E-02  1.19659611E+01
  37   37   37     Ga   31  --   9.61226823E+01  2.87622809E+01  8.43028355E-03  1.19562040E+01
  38   38   38     Ga   31  --   1.01473455E+02  2.85777699E+01  8.95486281E-02  1.19695885E+01
  39   39   39     Ga   31  --   1.19965454E+02  2.87752553E+01  4.04789356E-01  1.20462858E+01
  40   40   40     Ga   31  --   9.44951614E+01  3.59845596E+01 -6.55027866E+00  1.19373766E+01
------------------------------------------------------------------------------------------------
  Sum                            6.73673964E+03  8.79283456E+02  2.02415862E-12  3.91999998E+02
```

The error bar is the root of the sum of the squares of the two changes in each element's mean. It covers the settings and the choice between these two functionals, and not the choice of how to divide space.

| Element | First run (e) | Lighter settings (e) | HSE06 (e) | ± |
| --- | --- | --- | --- | --- |
| Ga | +1.037 | +1.034 | +1.073 | 0.039 |
| Co | +0.435 | +0.446 | +0.380 | 0.067 |
| Cl | -0.591 | -0.591 | -0.600 | 0.008 |

Hirshfeld's rule divides space otherwise. It shares the density at each point among the atoms in proportion to their free, neutral densities, and usually gives smaller charges. Here it was applied to the smooth valence density of the first run.

```
* Integrated atomic properties
# Integrable properties 1 to 4
# Id   cp   ncp   Name  Z   mult     Volume            Pop             Lap          electrons
  1    1    1      Cl   17  --   1.82163703E+02  1.87619113E+01 -8.64673698E-01  7.10404326E+00
  2    2    2      Cl   17  --   1.63883511E+02  1.67613194E+01 -8.42548556E-01  7.01994405E+00
  3    3    3      Cl   17  --   1.86585960E+02  1.76448278E+01 -8.55745723E-01  7.12433301E+00
  4    4    4      Cl   17  --   1.77355580E+02  1.68818887E+01 -7.52132611E-01  7.07567266E+00
  5    5    5      Cl   17  --   1.68559066E+02  1.67922372E+01 -7.96010051E-01  7.10024871E+00
  6    6    6      Cl   17  --   1.74271371E+02  1.72945291E+01 -8.28585757E-01  7.08693832E+00
  7    7    7      Cl   17  --   1.75950489E+02  1.71000392E+01 -8.14428025E-01  7.12145217E+00
  8    8    8      Cl   17  --   1.90010794E+02  1.69089231E+01 -7.65112535E-01  7.07776097E+00
  9    9    9      Cl   17  --   1.90068196E+02  1.70310635E+01 -7.44816433E-01  7.16656397E+00
  10   10   10     Cl   17  --   1.68041322E+02  1.72802239E+01 -7.96611546E-01  7.11895553E+00
  11   11   11     Cl   17  --   1.74416487E+02  1.74875602E+01 -8.80321628E-01  7.08728682E+00
  12   12   12     Cl   17  --   1.68539331E+02  1.74156181E+01 -8.55580988E-01  7.10455015E+00
  13   13   13     Cl   17  --   1.67148073E+02  1.72163283E+01 -8.21317830E-01  7.11269956E+00
  14   14   14     Cl   17  --   1.76941072E+02  1.70198584E+01 -8.15135941E-01  7.14899863E+00
  15   15   15     Cl   17  --   2.19226687E+02  1.70853139E+01 -4.81007570E-01  7.15950363E+00
  16   16   16     Cl   17  --   1.89889186E+02  1.70887226E+01 -7.75924242E-01  7.10957815E+00
  17   17   17     Cl   17  --   1.83560610E+02  1.75338312E+01 -8.31875797E-01  7.14731255E+00
  18   18   18     Cl   17  --   1.72769871E+02  1.69766380E+01 -8.85201798E-01  7.11197432E+00
  19   19   19     Cl   17  --   1.91136857E+02  1.76427519E+01 -7.50883026E-01  7.10040321E+00
  20   20   20     Cl   17  --   1.95128273E+02  1.76799443E+01 -7.35829431E-01  7.10707233E+00
  21   21   21     Cl   17  --   1.95654182E+02  1.69010324E+01 -7.50566546E-01  7.11977892E+00
  22   22   22     Cl   17  --   1.68777993E+02  1.70698931E+01 -8.31826877E-01  7.12060660E+00
  23   23   23     Cl   17  --   1.71580655E+02  1.70714280E+01 -8.54778023E-01  7.10251273E+00
  24   24   24     Cl   17  --   1.60670784E+02  1.68130082E+01 -8.89113587E-01  7.11557614E+00
  25   25   25     Co   27  --   1.41465772E+02  2.88482609E+01  1.72285812E+00  1.67867487E+01
  26   26   26     Co   27  --   1.07467359E+02  2.65754215E+01  4.85093263E-02  1.73436994E+01
  27   27   27     Co   27  --   1.53681663E+02  2.67468151E+01  1.57756738E+00  1.67574069E+01
  28   28   28     Co   27  --   1.05237516E+02  2.76421415E+01 -2.09766468E-01  1.74053092E+01
  29   29   29     Ga   31  --   1.54752170E+02  3.01552166E+01  1.37567592E+00  1.27759996E+01
  30   30   30     Ga   31  --   1.87509104E+02  2.94421964E+01  1.73816068E+00  1.26422298E+01
  31   31   31     Ga   31  --   1.51226952E+02  2.95713932E+01  1.33434282E+00  1.27876277E+01
  32   32   32     Ga   31  --   1.57728390E+02  3.01442807E+01  1.32490056E+00  1.27619533E+01
  33   33   33     Ga   31  --   1.53886935E+02  3.00423415E+01  1.36261189E+00  1.27726515E+01
  34   34   34     Ga   31  --   1.50491052E+02  2.99834698E+01  1.36555365E+00  1.27772905E+01
  35   35   35     Ga   31  --   1.73030007E+02  3.13076357E+01  1.16325270E+00  1.27330834E+01
  36   36   36     Ga   31  --   1.49190803E+02  3.02007673E+01  1.30996366E+00  1.27765023E+01
  37   37   37     Ga   31  --   1.49996527E+02  2.98475971E+01  1.33392825E+00  1.27738826E+01
  38   38   38     Ga   31  --   1.55013022E+02  2.98334916E+01  1.32962356E+00  1.27634767E+01
  39   39   39     Ga   31  --   1.83830049E+02  2.95028346E+01  1.13379528E+00  1.27247576E+01
  40   40   40     Ga   31  --   1.49902268E+02  3.33662162E+01  1.30905088E+00  1.27736194E+01
------------------------------------------------------------------------------------------------
  Sum                            6.73673964E+03  8.86668971E+02  3.40192097E-10  3.92000005E+02
```

critic2 took 27.2 s, reading the grids included, with 16 threads (AMD EPYC).

| Element | Valence | Mean N | Hirshfeld charge (e) | Bader charge (e) |
| --- | --- | --- | --- | --- |
| Ga | 13 | 12.755 | +0.245 | +1.037 |
| Co | 17 | 17.073 | -0.073 | +0.435 |
| Cl | 7 | 7.110 | -0.110 | -0.591 |

The nominal charges are oxidation states that were assumed with the composition, and not calculated, so they need not be this structure's. Against them the mean Bader charges are Ga +1.04 for +1 (104%), Co +0.44 for +3 (15%) and Cl -0.59 for -1 (59%).

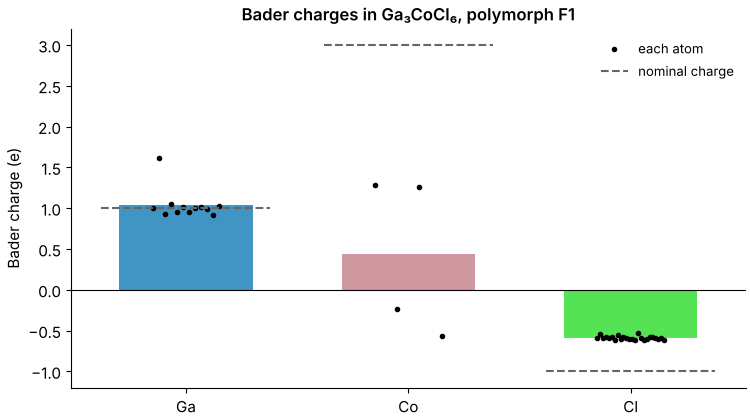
The Bader charge of each atom (dots) and each element's mean (bars), with the assumed nominal charges (dashed).

Neighbours are pairs with no third atom in the sphere that they span, and within 1.2 times either atom's nearest distance, with each distance scaled by the two covalent radii. A contact with under a fifth of the density of the densest one between the same elements is left out, as is one whose line dips twice. Along each pair's straight line the density of all electrons was interpolated, and its least value found. That lies close to the bond critical point of an unbent bond. It is low where closed shells touch, and higher where electrons are shared. Its place divides the distance into two radii.

| Pair | Distance (Å) | In the cell | Least density (e/Å³) | First radius (Å) | Second radius (Å) |
| --- | --- | --- | --- | --- | --- |
| Ga11–Co4 | 2.228 | 1 | 0.525 | 1.14 | 1.09 |
| Ga7–Co4 | 2.235 | 1 | 0.528 | 1.14 | 1.10 |
| Ga3–Co2 | 2.242 | 1 | 0.529 | 1.14 | 1.10 |
| Ga6–Co2 | 2.251 | 1 | 0.531 | 1.15 | 1.10 |
| Ga8–Co4 | 2.268 | 1 | 0.515 | 1.16 | 1.11 |
| Ga4–Co2 | 2.274 | 1 | 0.526 | 1.16 | 1.11 |
| Ga12–Co4 | 2.281 | 1 | 0.508 | 1.16 | 1.12 |
| Ga10–Co4 | 2.285 | 1 | 0.500 | 1.17 | 1.12 |
| Ga1–Co2 | 2.286 | 1 | 0.504 | 1.17 | 1.12 |
| Ga9–Co4 | 2.288 | 1 | 0.498 | 1.17 | 1.12 |
| Ga5–Co2 | 2.318 | 1 | 0.473 | 1.21 | 1.11 |
| Ga2–Cl15 | 2.111 | 1 | 0.747 | 0.95 | 1.16 |
| Ga2–Cl2 | 2.221 | 1 | 0.596 | 0.98 | 1.24 |
| Ga4–Cl9 | 2.221 | 1 | 0.591 | 0.98 | 1.24 |
| Ga2–Cl8 | 2.233 | 1 | 0.576 | 0.98 | 1.25 |
| Ga2–Cl4 | 2.234 | 1 | 0.572 | 0.98 | 1.25 |
| Ga11–Cl19 | 2.257 | 1 | 0.547 | 0.99 | 1.26 |
| Ga8–Cl16 | 2.270 | 1 | 0.532 | 1.00 | 1.27 |
| Ga7–Cl13 | 2.272 | 1 | 0.529 | 1.00 | 1.27 |
| Ga7–Cl20 | 2.304 | 1 | 0.498 | 1.01 | 1.29 |
| Ga10–Cl21 | 2.304 | 1 | 0.495 | 1.01 | 1.29 |
| Ga9–Cl17 | 2.307 | 1 | 0.491 | 1.02 | 1.29 |
| Ga12–Cl14 | 2.312 | 1 | 0.489 | 1.02 | 1.29 |
| Ga5–Cl24 | 2.319 | 1 | 0.480 | 1.02 | 1.30 |
| Ga3–Cl6 | 2.329 | 1 | 0.470 | 1.02 | 1.30 |
| Ga1–Cl22 | 2.338 | 1 | 0.464 | 1.03 | 1.31 |
| Ga6–Cl11 | 2.356 | 1 | 0.444 | 1.04 | 1.32 |
| Ga10–Cl10 | 2.357 | 1 | 0.445 | 1.04 | 1.32 |
| Ga4–Cl5 | 2.363 | 1 | 0.436 | 1.04 | 1.32 |
| Ga6–Cl3 | 2.363 | 1 | 0.439 | 1.04 | 1.32 |
| Ga1–Cl12 | 2.368 | 1 | 0.432 | 1.04 | 1.33 |
| Ga9–Cl23 | 2.368 | 1 | 0.432 | 1.04 | 1.33 |
| Ga12–Cl18 | 2.369 | 1 | 0.427 | 1.04 | 1.33 |
| Ga11–Cl1 | 2.376 | 1 | 0.424 | 1.05 | 1.33 |
| Ga6–Cl6 | 2.378 | 1 | 0.424 | 1.05 | 1.33 |
| Ga8–Cl12 | 2.379 | 1 | 0.422 | 1.05 | 1.33 |
| Ga1–Cl1 | 2.384 | 1 | 0.415 | 1.05 | 1.34 |
| Ga12–Cl23 | 2.385 | 1 | 0.416 | 1.05 | 1.34 |
| Ga3–Cl11 | 2.392 | 1 | 0.411 | 1.05 | 1.34 |
| Ga9–Cl18 | 2.407 | 1 | 0.397 | 1.06 | 1.35 |
| Ga5–Cl10 | 2.421 | 1 | 0.390 | 1.07 | 1.36 |
| Ga5–Cl7 | 2.427 | 1 | 0.379 | 1.07 | 1.36 |
| Ga8–Cl22 | 2.446 | 1 | 0.369 | 1.08 | 1.37 |
| Ga4–Cl3 | 2.498 | 1 | 0.332 | 1.10 | 1.40 |
| Ga10–Cl24 | 2.498 | 1 | 0.331 | 1.10 | 1.40 |
| Ga3–Cl8 | 2.506 | 1 | 0.329 | 1.10 | 1.40 |
| Co3–Cl7 | 2.264 | 1 | 0.496 | 1.02 | 1.25 |
| Co3–Cl5 | 2.284 | 1 | 0.480 | 1.00 | 1.28 |
| Co2–Cl2 | 2.306 | 1 | 0.413 | 1.01 | 1.29 |
| Co3–Cl4 | 2.332 | 1 | 0.418 | 1.03 | 1.31 |
| Co1–Cl21 | 2.358 | 1 | 0.403 | 1.04 | 1.32 |
| Co3–Cl20 | 2.372 | 1 | 0.390 | 1.04 | 1.33 |
| Co1–Cl16 | 2.406 | 1 | 0.364 | 1.06 | 1.35 |
| Co1–Cl19 | 2.410 | 1 | 0.360 | 1.06 | 1.35 |
| Co1–Cl13 | 2.422 | 1 | 0.342 | 1.07 | 1.36 |
| Co1–Cl17 | 2.541 | 1 | 0.269 | 1.12 | 1.42 |
| Co1–Cl14 | 2.546 | 1 | 0.267 | 1.12 | 1.43 |

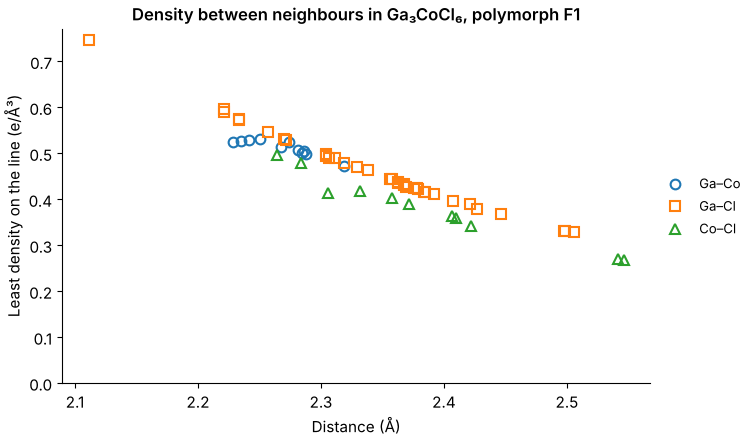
The least electron density on the straight line between each pair of neighbours, against their distance.

This is the density in e/Å³ along the densest contact of each pair of elements, against the share of the way from the first atom to the second.

| Share | Ga–Co, 2.25 Å | Ga–Cl, 2.11 Å | Co–Cl, 2.26 Å |
| --- | --- | --- | --- |
| 0.15 | 33.2 | 39.6 | 22.4 |
| 0.20 | 11.7 | 15.4 | 10.4 |
| 0.25 | 4.12 | 5.64 | 4.22 |
| 0.30 | 1.72 | 2.28 | 1.76 |
| 0.35 | 0.952 | 1.17 | 0.861 |
| 0.40 | 0.676 | 0.819 | 0.556 |
| 0.45 | 0.566 | 0.747 | 0.496 |
| 0.50 | 0.531 | 0.806 | 0.558 |
| 0.55 | 0.557 | 0.951 | 0.708 |
| 0.60 | 0.683 | 1.17 | 0.94 |
| 0.65 | 1.04 | 1.45 | 1.26 |
| 0.70 | 1.98 | 1.75 | 1.65 |
| 0.75 | 4.47 | 2.08 | 2.02 |
| 0.80 | 10.7 | 3.3 | 2.77 |
| 0.85 | 22.6 | 11.8 | 8.45 |

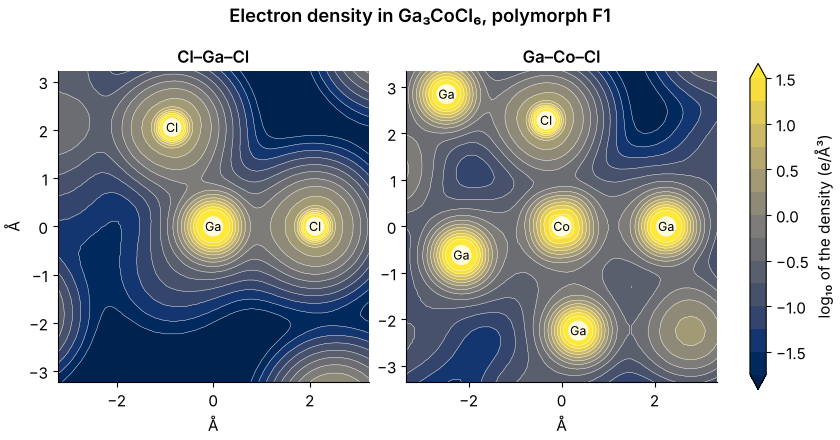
The density of all electrons in planes through Cl–Ga–Cl and Ga–Co–Cl, with contours a quarter of a decade apart. Atoms within 0.35 Å of a plane are labelled.

The electron localisation function, ELF, is near 1 where electrons pair, 0.5 in a uniform gas, and near 0 between closed shells. It was found from the smooth valence orbitals, as the mean of the two spins', on a grid of 48×60×90 points, so it is only qualitative near a nucleus, and means nothing inside the cores. These are its values along the same lines.

| Share | Ga–Co | Ga–Cl | Co–Cl |
| --- | --- | --- | --- |
| 0.25 | 0.14 | 0.09 | 0.38 |
| 0.30 | 0.23 | 0.17 | 0.22 |
| 0.35 | 0.28 | 0.21 | 0.12 |
| 0.40 | 0.33 | 0.24 | 0.10 |
| 0.45 | 0.43 | 0.39 | 0.22 |
| 0.50 | 0.41 | 0.62 | 0.49 |
| 0.55 | 0.29 | 0.77 | 0.73 |
| 0.60 | 0.18 | 0.82 | 0.84 |
| 0.65 | 0.17 | 0.82 | 0.87 |
| 0.70 | 0.24 | 0.78 | 0.86 |
| 0.75 | 0.38 | 0.69 | 0.82 |

| Pair | Mean ELF where the density is least |
| --- | --- |
| Ga–Co | 0.40 |
| Ga–Cl | 0.28 |
| Co–Cl | 0.16 |

Its maxima above 0.6 that lie over 0.45 Å from every nucleus mark bonding pairs, lone pairs, or the closed outer shell of an anion or a cation. One this close to a heavy atom can lie inside its core. In a void with almost no density the function is unreliable. Those over 0.5 Å beyond the nearest atom's covalent radius aren't listed. This is the highest beside each site.

| Nearest site | ELF | Fractional position | Distance (Å) | Next nearest | Its distance (Å) |
| --- | --- | --- | --- | --- | --- |
| Cl2 | 0.92 | 0.979 0.750 0.133 | 0.75 | Ga2 | 2.52 |
| Cl8 | 0.92 | 0.500 0.750 0.200 | 0.76 | Ga2 | 2.54 |
| Cl20 | 0.92 | 0.375 0.783 0.767 | 0.76 | Co3 | 2.69 |
| Cl21 | 0.91 | 0.729 0.100 0.633 | 0.76 | Ga10 | 2.71 |
| Cl4 | 0.91 | 0.479 0.900 0.978 | 0.74 | Ga2 | 2.59 |
| Cl5 | 0.91 | 0.146 0.167 0.800 | 0.75 | Co3 | 2.72 |
| Cl1 | 0.91 | 0.875 0.183 0.200 | 0.75 | Ga11 | 2.74 |
| Cl22 | 0.91 | 0.729 0.550 0.278 | 0.80 | Ga1 | 2.69 |
| Cl10 | 0.91 | 0.667 0.317 0.744 | 0.78 | Ga10 | 2.61 |
| Cl7 | 0.91 | 0.833 0.750 0.867 | 0.82 | Ga5 | 2.72 |
| Cl16 | 0.91 | 0.188 0.900 0.389 | 0.74 | Ga8 | 2.63 |
| Cl19 | 0.91 | 0.917 0.033 0.322 | 0.78 | Ga11 | 2.56 |
| Cl23 | 0.91 | 0.500 0.667 0.633 | 0.78 | Ga9 | 2.67 |
| Cl6 | 0.91 | 0.562 0.617 0.933 | 0.79 | Ga3 | 2.66 |
| Cl11 | 0.91 | 0.500 0.383 0.144 | 0.83 | Ga6 | 2.79 |
| Cl12 | 0.91 | 0.271 0.500 0.289 | 0.75 | Ga1 | 2.63 |
| Cl18 | 0.91 | 0.417 0.417 0.367 | 0.75 | Cl12 | 2.62 |
| Cl13 | 0.91 | 0.042 0.967 0.689 | 0.74 | Ga7 | 2.55 |
| Cl14 | 0.91 | 0.646 0.750 0.400 | 0.79 | Ga12 | 2.69 |
| Cl15 | 0.91 | 0.250 0.100 0.233 | 0.77 | Ga2 | 2.48 |
| Cl17 | 0.91 | 0.312 0.183 0.544 | 0.75 | Ga9 | 2.63 |
| Cl24 | 0.91 | 0.188 0.383 0.756 | 0.77 | Ga5 | 2.76 |
| Cl9 | 0.91 | 0.896 0.017 0.033 | 0.74 | Ga4 | 2.62 |
| Cl3 | 0.91 | 0.604 0.100 0.911 | 0.76 | Cl4 | 2.56 |

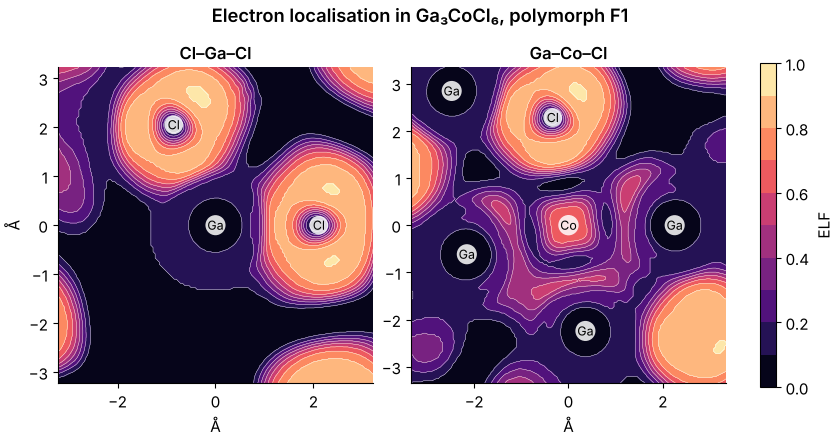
The electron localisation function of the valence electrons in planes through Cl–Ga–Cl and Ga–Co–Cl. Atoms within 0.35 Å of a plane are labelled, and values inside their cores mean nothing. Any specks or ragged edges where the density is low are numerical noise.

VASP averages an electron's electrostatic energy in the smooth density over a small sphere round each nucleus. Between atoms of one element, a lower energy tends to bind the core electrons more tightly. It isn't a core level, which also feels exchange and correlation, and the true shape of the atom's own shells inside its sphere. So calculated core levels can split by more or less. These are VASP's values in eV, with the atoms in order of atomic number.

```
 average (electrostatic) potential at core
       1-151.7075       2-152.1814       3-151.3852       4-152.0789       5-151.5482
       6-151.8226       7-151.4412       8-152.0276       9-151.0059      10-151.2988
      11-151.8942      12-151.5271      13-151.3114      14-150.9756      15-151.1932
      16-151.3431      17-150.9773      18-151.4363      19-151.5351      20-151.5538
      21-151.1458      22-151.3995      23-151.4556      24-151.3826      25 -94.3131
      26 -92.5449      27 -94.6817      28 -92.5461      29-118.5909      30-119.6322
      31-118.6882      32-118.6427      33-118.5427      34-118.7381      35-118.7008
      36-118.5596      37-118.5397      38-118.4993      39-118.7833      40-118.4905
```

| Site | Energy at the core (eV) | Below the element's mean (eV) | Madelung potential of the Bader charges (V) | Of the nominal charges (V) |
| --- | --- | --- | --- | --- |
| Ga1 | -118.591 | -0.11 | -5.57 | -3.01 |
| Ga2 | -119.632 | +0.93 | -12.76 | -16.38 |
| Ga3 | -118.688 | -0.01 | -4.69 | -2.49 |
| Ga4 | -118.643 | -0.06 | -5.65 | -1.26 |
| Ga5 | -118.543 | -0.16 | -5.83 | -1.38 |
| Ga6 | -118.738 | +0.04 | -5.77 | -2.51 |
| Ga7 | -118.701 | 0.00 | -5.24 | +4.36 |
| Ga8 | -118.560 | -0.14 | -5.45 | +1.82 |
| Ga9 | -118.540 | -0.16 | -6.00 | +2.06 |
| Ga10 | -118.499 | -0.20 | -6.05 | +2.31 |
| Ga11 | -118.783 | +0.08 | -4.83 | +1.87 |
| Ga12 | -118.490 | -0.21 | -5.99 | +2.23 |
| Co1 | -94.313 | +0.79 | -11.63 | -21.95 |
| Co2 | -92.545 | -0.98 | +10.35 | -7.87 |
| Co3 | -94.682 | +1.16 | -11.29 | -24.35 |
| Co4 | -92.546 | -0.98 | +14.81 | +0.61 |
| Cl1 | -151.708 | +0.22 | +5.64 | +5.61 |
| Cl2 | -152.181 | +0.70 | +6.97 | +11.03 |
| Cl3 | -151.385 | -0.10 | +4.96 | +6.96 |
| Cl4 | -152.079 | +0.59 | +6.43 | +6.46 |
| Cl5 | -151.548 | +0.06 | +5.49 | +10.25 |
| Cl6 | -151.823 | +0.34 | +5.19 | +6.55 |
| Cl7 | -151.441 | -0.04 | +5.62 | +10.82 |
| Cl8 | -152.028 | +0.54 | +5.64 | +2.58 |
| Cl9 | -151.006 | -0.48 | +5.25 | +5.32 |
| Cl10 | -151.299 | -0.19 | +4.25 | +7.11 |
| Cl11 | -151.894 | +0.41 | +6.12 | +6.06 |
| Cl12 | -151.527 | +0.04 | +5.99 | +7.20 |
| Cl13 | -151.311 | -0.17 | +5.36 | +12.83 |
| Cl14 | -150.976 | -0.51 | +5.06 | +9.91 |
| Cl15 | -151.193 | -0.29 | +4.21 | -0.06 |
| Cl16 | -151.343 | -0.14 | +5.34 | +10.31 |
| Cl17 | -150.977 | -0.51 | +4.96 | +10.69 |
| Cl18 | -151.436 | -0.05 | +5.83 | +8.75 |
| Cl19 | -151.535 | +0.05 | +4.73 | +8.29 |
| Cl20 | -151.554 | +0.07 | +4.36 | +10.00 |
| Cl21 | -151.146 | -0.34 | +4.77 | +11.17 |
| Cl22 | -151.399 | -0.08 | +5.62 | +6.85 |
| Cl23 | -151.456 | -0.03 | +5.31 | +9.98 |
| Cl24 | -151.383 | -0.10 | +5.59 | +9.89 |

The Madelung potentials are Ewald sums over point charges at the other nuclei. A higher one binds electrons more tightly, but it leaves out the atom's own charge and the shapes of its neighbours, so it need not follow small shifts. Their energy, E = ½ Σ qV, is -2.46 eV per atom with the Bader charges and -4.60 with the nominal ones.

## Thermal expansion and heat capacity of polymorph F1

The phonons here are calculated in the learned interatomic potential that was used for the structure search.

A harmonic crystal doesn't expand. A real one does because its frequencies change with strain, so that straining it can lower the phonons' free energy at the cost of some elastic energy. Two routes are taken. The first expands to first order about the static structure, which gives every direction. The second finds the least of the free energy over several volumes, which also gives the bulk modulus against temperature, but it keeps the static shape of the cell at each volume. Neither includes the change of frequency that the phonons' own amplitudes bring.

Polymorph F1's values are those of ordering F1-1 (P1, 40 atoms) alone. It stands for 100% of the weight at 300 K, which is its own and that of any other orderings that weren't calculated and are assigned to it. It is periodic, so disorder among the sites isn't included.

### Polymorph F1

The ordering (P1, 40 atoms) was taken from DFT and relaxed again in the learned potential, since phonons need a structure at rest in the forces that are used. Its volume went from 24.957 to 25.043 Å³ per atom, a change of 0.3%, and the furthest that an atom moved within the cell was 0.158 Å. The conventional cell is then a = 7.541, b = 9.671 and c = 14.807 Å, with α = 104.7°, β = 93.9° and γ = 104.4°.

The force constants come from moving each of the 40 atoms of the primitive cell by ±0.02 Å along three axes, in a supercell of 1680 atoms whose shortest repeat is 36.4 Å. On a mesh of 10×8×6 wave vectors, which avoids Γ, the frequencies reach 13.45 THz and average 5.34 THz. The lowest is 0.18 THz, so none is imaginary.

The mesh's modes are spread as follows, per atom of the crystal. Each mode is divided among the elements by their shares of its kinetic energy.

| Frequency (THz) | All | Cl | Co | Ga |
| --- | --- | --- | --- | --- |
| 0.00 to 0.45 | 0.0049 | 0.0022 | 0.0006 | 0.0020 |
| 0.45 to 0.90 | 0.0801 | 0.0482 | 0.0076 | 0.0243 |
| 0.90 to 1.35 | 0.1130 | 0.0702 | 0.0090 | 0.0338 |
| 1.35 to 1.79 | 0.1290 | 0.0762 | 0.0101 | 0.0426 |
| 1.79 to 2.24 | 0.1733 | 0.0867 | 0.0107 | 0.0759 |
| 2.24 to 2.69 | 0.1786 | 0.0936 | 0.0121 | 0.0729 |
| 2.69 to 3.14 | 0.2116 | 0.1240 | 0.0186 | 0.0690 |
| 3.14 to 3.59 | 0.1917 | 0.1106 | 0.0147 | 0.0664 |
| 3.59 to 4.04 | 0.2052 | 0.1225 | 0.0126 | 0.0702 |
| 4.04 to 4.49 | 0.1681 | 0.1113 | 0.0090 | 0.0478 |
| 4.49 to 4.93 | 0.1184 | 0.0720 | 0.0126 | 0.0339 |
| 4.93 to 5.38 | 0.0973 | 0.0568 | 0.0084 | 0.0321 |
| 5.38 to 5.83 | 0.1232 | 0.0864 | 0.0061 | 0.0307 |
| 5.83 to 6.28 | 0.1361 | 0.0953 | 0.0059 | 0.0350 |
| 6.28 to 6.73 | 0.1153 | 0.0781 | 0.0044 | 0.0328 |
| 6.73 to 7.18 | 0.0787 | 0.0566 | 0.0046 | 0.0176 |
| 7.18 to 7.63 | 0.0524 | 0.0360 | 0.0066 | 0.0098 |
| 7.63 to 8.07 | 0.0809 | 0.0555 | 0.0039 | 0.0216 |
| 8.07 to 8.52 | 0.1347 | 0.0910 | 0.0134 | 0.0303 |
| 8.52 to 8.97 | 0.1396 | 0.0979 | 0.0139 | 0.0277 |
| 8.97 to 9.42 | 0.0959 | 0.0572 | 0.0205 | 0.0182 |
| 9.42 to 9.87 | 0.0886 | 0.0552 | 0.0138 | 0.0197 |
| 9.87 to 10.32 | 0.0654 | 0.0300 | 0.0199 | 0.0155 |
| 10.32 to 10.76 | 0.0678 | 0.0358 | 0.0134 | 0.0186 |
| 10.76 to 11.21 | 0.0845 | 0.0298 | 0.0261 | 0.0286 |
| 11.21 to 11.66 | 0.0378 | 0.0047 | 0.0203 | 0.0128 |
| 11.66 to 12.11 | 0.0026 | 0.0004 | 0.0012 | 0.0009 |
| 13.01 to 13.46 | 0.0250 | 0.0157 | 0.0000 | 0.0092 |

#### Heat capacity and entropy

With x = hν/kT, a mode adds k·x²eˣ/(eˣ − 1)² to the heat capacity, k[x/(eˣ − 1) − ln(1 − e⁻ˣ)] to the entropy, and hν/2 + kT ln(1 − e⁻ˣ) to the free energy. These are averaged over the mesh, and given per atom. The mean square frequency is 37.88 THz², which corresponds to a Debye temperature of (h/k)·√(5⟨ν²⟩/3) = 381 K.

| T (K) | Free energy (meV) | Energy (meV) | Entropy (k) | Cv (k) | Cv (J/(g K)) |
| --- | --- | --- | --- | --- | --- |
| 0 | 33.13 | 33.13 | 0.0000 | 0.0000 | 0.0000 |
| 30 | 32.92 | 33.58 | 0.2550 | 0.4789 | 0.0828 |
| 40 | 32.63 | 34.10 | 0.4266 | 0.7246 | 0.1253 |
| 50 | 32.18 | 34.83 | 0.6135 | 0.9568 | 0.1655 |
| 75 | 30.34 | 37.44 | 1.0991 | 1.4507 | 0.2509 |
| 100 | 27.46 | 40.99 | 1.5704 | 1.8257 | 0.3157 |
| 125 | 23.59 | 45.24 | 2.0090 | 2.1009 | 0.3633 |
| 150 | 18.83 | 49.99 | 2.4107 | 2.3002 | 0.3978 |
| 200 | 6.89 | 60.50 | 3.1105 | 2.5521 | 0.4413 |
| 250 | −7.81 | 71.82 | 3.6967 | 2.6937 | 0.4658 |
| 300 | −24.84 | 83.63 | 4.1959 | 2.7791 | 0.4806 |
| 350 | −43.88 | 95.73 | 4.6287 | 2.8338 | 0.4900 |
| 400 | −64.66 | 108.02 | 5.0097 | 2.8707 | 0.4964 |
| 450 | −86.99 | 120.45 | 5.3494 | 2.8967 | 0.5009 |
| 500 | −110.71 | 132.98 | 5.6557 | 2.9157 | 0.5042 |
| 600 | −161.81 | 158.22 | 6.1897 | 2.9409 | 0.5086 |
| 700 | −217.16 | 183.63 | 6.6443 | 2.9563 | 0.5112 |
| 800 | −276.15 | 209.15 | 7.0397 | 2.9664 | 0.5130 |
| 900 | −338.35 | 234.75 | 7.3895 | 2.9734 | 0.5142 |
| 1000 | −403.41 | 260.39 | 7.7031 | 2.9784 | 0.5150 |

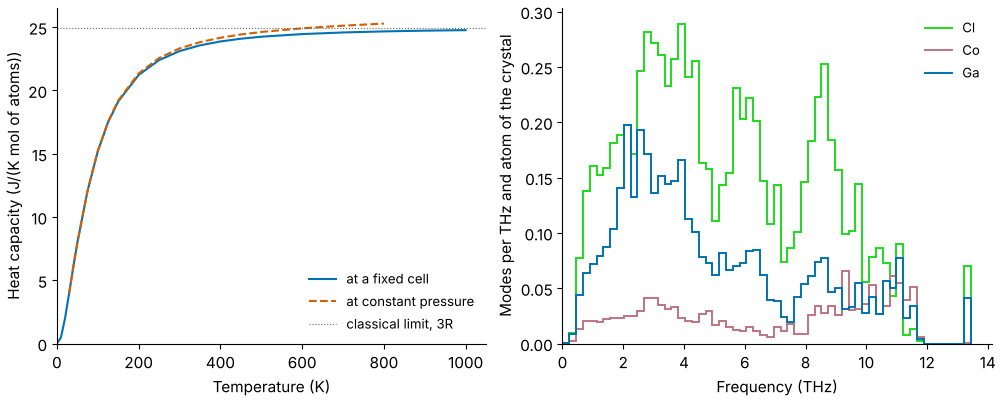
The lattice's heat capacity in F1 (left), and the density of the phonons from which it comes, divided among the elements by their shares of each mode's kinetic energy (right). The curve at constant pressure ends before the strain from warming passes 1.7% in the mean or 3% in one direction.

#### Stiffness

The cell was strained by ±0.6% in each of the six Voigt directions, with shears as engineering strains, and its atoms were relaxed each time. x, y and z are the Cartesian axes in which the conventional cell's unit vectors are a = (1.000, 0.000, 0.000), b = (−0.249, 0.968, 0.000), c = (−0.068, −0.280, 0.958). Stresses are in GPa, and positive in tension.

| Strain | xx | yy | zz | yz | xz | xy | Energy (meV/atom) | Largest shift (Å) |
| --- | --- | --- | --- | --- | --- | --- | --- | --- |
| +xx | 0.203 | 0.034 | 0.037 | 0.001 | −0.004 | −0.009 | 0.098 | 0.018 |
| −xx | −0.206 | −0.036 | −0.039 | −0.002 | 0.003 | 0.010 | 0.099 | 0.019 |
| +yy | 0.034 | 0.240 | 0.061 | 0.004 | −0.010 | −0.026 | 0.114 | 0.047 |
| −yy | −0.037 | −0.247 | −0.067 | −0.001 | 0.009 | 0.026 | 0.115 | 0.044 |
| +zz | 0.036 | 0.060 | 0.263 | −0.009 | −0.021 | −0.012 | 0.125 | 0.033 |
| −zz | −0.040 | −0.068 | −0.270 | 0.010 | 0.020 | 0.012 | 0.126 | 0.029 |
| +yz | 0.000 | 0.001 | −0.011 | 0.080 | −0.004 | −0.004 | 0.040 | 0.034 |
| −yz | −0.002 | −0.004 | 0.008 | −0.080 | 0.003 | 0.003 | 0.040 | 0.038 |
| +xz | −0.004 | −0.009 | −0.020 | −0.003 | 0.026 | −0.008 | 0.015 | 0.032 |
| −xz | 0.003 | 0.009 | 0.020 | 0.004 | −0.028 | 0.007 | 0.016 | 0.029 |
| +xy | −0.010 | −0.025 | −0.012 | −0.004 | −0.008 | 0.050 | 0.026 | 0.015 |
| −xy | 0.010 | 0.025 | 0.012 | 0.004 | 0.007 | −0.051 | 0.026 | 0.015 |

Each column of the stiffness is the difference between two such stresses over 0.012. So C₁₁ = (0.203 − (−0.206))/0.012 = 34.1 GPa. Making the matrix symmetric and giving it the relaxed structure's symmetry changes no entry by more than 0.1 GPa.

| C (GPa) | xx | yy | zz | yz | xz | xy |
| --- | --- | --- | --- | --- | --- | --- |
| xx | 34.1 | 5.9 | 6.3 | 0.2 | −0.6 | −1.6 |
| yy | 5.9 | 40.6 | 10.7 | 0.4 | −1.5 | −4.2 |
| zz | 6.3 | 10.7 | 44.5 | −1.6 | −3.4 | −2.0 |
| yz | 0.2 | 0.4 | −1.6 | 13.3 | −0.6 | −0.6 |
| xz | −0.6 | −1.5 | −3.4 | −0.6 | 4.5 | −1.2 |
| xy | −1.6 | −4.2 | −2.0 | −0.6 | −1.2 | 8.4 |

Its least eigenvalue is 3.6 GPa, so it resists every strain. Its inverse is the compliance S, and one over the sum of S's upper left nine entries is the static bulk modulus under even pressure, 16.1 GPa.

#### Grüneisen parameters

The force constants were calculated again in each of the twelve strained cells. A mode with eigenvector e and angular frequency ω then has γᵢ = −⟨e|∂D/∂εᵢ|e⟩/(2ω²) = −∂ln ω/∂εᵢ, where D is the dynamical matrix, and its volume parameter is the mean of γ along x, y and z. The optical modes at Γ are these. Modes within 0.005 THz share their mean. No separate long-range electric term is added to the phonons, so the splitting of longitudinal from transverse optical modes is missing at Γ and rough near it.

| Mode | THz | Mostly | γ xx | γ yy | γ zz | γ volume |
| --- | --- | --- | --- | --- | --- | --- |
| 4 | 0.54 | Cl 63% | 3.69 | 1.96 | 1.30 | 2.32 |
| 5 | 0.86 | Cl 61% | 1.01 | 0.37 | 1.98 | 1.12 |
| 6 | 1.04 | Cl 77% | 0.72 | 1.48 | 0.82 | 1.01 |
| 7 | 1.22 | Cl 66% | 1.24 | 1.61 | 0.87 | 1.24 |
| 8 | 1.22 | Cl 75% | 1.24 | 1.61 | 0.87 | 1.24 |
| 9 | 1.41 | Cl 62% | 1.48 | 2.53 | 0.50 | 1.50 |
| 10 | 1.49 | Cl 58% | 1.66 | 2.56 | 1.89 | 2.03 |
| 11 | 1.62 | Cl 59% | 0.84 | 0.57 | 1.13 | 0.85 |
| 12 | 1.67 | Cl 62% | 0.97 | 0.15 | 1.41 | 0.84 |
| 13 | 1.77 | Cl 64% | 0.37 | 0.46 | −0.39 | 0.15 |
| 14 | 1.88 | Cl 53% | 0.50 | −0.04 | 0.41 | 0.29 |
| 15 | 1.94 | Cl 55% | 0.50 | 1.70 | 1.07 | 1.09 |
| 16 | 1.95 | Cl 55% | 0.37 | 1.12 | 0.45 | 0.64 |
| 17 | 2.04 | Cl 58% | 0.30 | −0.60 | 0.33 | 0.01 |
| 18 | 2.08 | Cl 47% | 0.49 | 0.69 | 0.40 | 0.53 |
| 19 | 2.12 | Cl 48% | 0.49 | 0.14 | 0.94 | 0.52 |
| 20 | 2.17 | Ga 49% | 0.64 | 0.90 | 1.34 | 0.96 |
| 21 | 2.26 | Cl 60% | 0.71 | 1.18 | 0.42 | 0.77 |
| 22 | 2.27 | Ga 57% | 0.16 | −0.05 | 0.20 | 0.10 |
| 23 | 2.36 | Cl 44% | 0.66 | 0.62 | 0.75 | 0.67 |
| 24 | 2.48 | Cl 63% | 0.20 | 0.18 | 0.37 | 0.25 |
| 25 | 2.54 | Ga 56% | 0.35 | −0.03 | 0.18 | 0.16 |
| 26 | 2.60 | Ga 50% | 0.16 | 0.24 | 0.32 | 0.24 |
| 27 | 2.64 | Cl 65% | 0.47 | −0.18 | 0.10 | 0.13 |
| 28 | 2.66 | Ga 51% | 0.22 | −0.05 | 0.29 | 0.15 |
| 29 | 2.74 | Cl 54% | 0.42 | 0.52 | 0.78 | 0.57 |
| 30 | 2.79 | Cl 58% | 0.39 | 0.81 | 1.05 | 0.75 |
| 31 | 2.86 | Cl 63% | 0.57 | 1.38 | 1.51 | 1.15 |
| 32 | 2.90 | Cl 60% | 0.15 | 0.09 | 0.91 | 0.38 |
| 33 | 2.93 | Cl 65% | 0.17 | 0.71 | 0.42 | 0.43 |
| 34 | 3.02 | Cl 68% | 0.52 | 0.76 | 0.29 | 0.52 |
| 35 | 3.06 | Cl 65% | 0.39 | 0.48 | 0.96 | 0.61 |
| 36 | 3.15 | Cl 60% | 0.65 | 0.72 | 1.10 | 0.82 |
| 37 | 3.16 | Cl 60% | 0.68 | 0.52 | 1.23 | 0.81 |
| 38 | 3.22 | Cl 61% | 0.44 | 1.29 | 0.88 | 0.87 |
| 39 | 3.32 | Cl 59% | 0.35 | 0.28 | 0.62 | 0.42 |
| 40 | 3.34 | Cl 61% | 0.65 | 0.34 | 0.97 | 0.65 |
| 41 | 3.41 | Cl 54% | 0.43 | 0.54 | 0.63 | 0.53 |
| 42 | 3.45 | Cl 57% | 0.33 | 0.57 | 0.74 | 0.55 |
| 43 | 3.50 | Cl 57% | 0.44 | 0.71 | 0.80 | 0.65 |
| 44 | 3.60 | Cl 46% | 0.22 | 0.85 | 0.70 | 0.59 |
| 45 | 3.63 | Cl 58% | 0.48 | 0.31 | 0.85 | 0.55 |
| 46 | 3.69 | Cl 66% | 0.26 | 0.26 | 0.57 | 0.37 |
| 47 | 3.77 | Cl 58% | 0.44 | 0.62 | 0.72 | 0.59 |
| 48 | 3.81 | Cl 57% | 0.42 | 0.08 | 0.31 | 0.27 |
| 49 | 3.92 | Cl 56% | 0.35 | 0.57 | 0.40 | 0.44 |
| 50 | 3.94 | Cl 67% | 0.70 | 0.30 | 0.72 | 0.57 |
| 51 | 4.01 | Ga 49% | 0.31 | 0.56 | 0.78 | 0.55 |
| 52 | 4.02 | Cl 62% | 0.46 | 0.61 | 0.64 | 0.57 |
| 53 | 4.04 | Cl 61% | 0.41 | 0.63 | 0.65 | 0.56 |
| 54 | 4.13 | Cl 53% | 0.39 | 0.41 | 0.43 | 0.41 |
| 55 | 4.17 | Cl 62% | 0.69 | 0.98 | 0.73 | 0.80 |
| 56 | 4.26 | Cl 58% | 0.25 | 0.26 | 0.63 | 0.38 |
| 57 | 4.31 | Cl 57% | 0.34 | 1.20 | 0.60 | 0.71 |
| 58 | 4.39 | Cl 74% | 0.64 | 0.65 | 0.93 | 0.74 |
| 59 | 4.51 | Cl 69% | 0.33 | 0.55 | 0.50 | 0.46 |
| 60 | 4.57 | Cl 68% | 0.11 | 0.81 | 0.42 | 0.45 |
| 61 | 4.62 | Cl 69% | 0.42 | 0.53 | 0.71 | 0.56 |
| 62 | 4.71 | Cl 68% | 0.32 | 0.59 | 0.77 | 0.56 |
| 63 | 4.82 | Cl 64% | 0.36 | 0.53 | 0.73 | 0.54 |
| 64 | 4.98 | Cl 73% | 0.43 | 0.25 | 1.31 | 0.66 |
| 65 | 5.10 | Cl 51% | 0.01 | 0.12 | 0.74 | 0.29 |
| 66 | 5.25 | Cl 60% | 0.11 | 0.38 | 0.83 | 0.44 |
| 67 | 5.31 | Cl 51% | 0.16 | 0.01 | 0.57 | 0.24 |
| 68 | 5.42 | Cl 71% | 0.35 | −0.48 | 0.93 | 0.27 |
| 69 | 5.56 | Cl 68% | 0.19 | 0.61 | 0.55 | 0.45 |
| 70 | 5.69 | Cl 75% | 0.28 | 0.32 | 0.69 | 0.43 |
| 71 | 5.72 | Cl 86% | 1.28 | 0.81 | 0.94 | 1.01 |
| 72 | 5.77 | Cl 80% | 0.62 | 0.60 | 0.62 | 0.61 |
| 73 | 5.88 | Cl 85% | 0.37 | 0.72 | 1.58 | 0.89 |
| 74 | 6.09 | Cl 70% | 0.83 | 0.81 | 0.99 | 0.87 |
| 75 | 6.17 | Cl 70% | 0.75 | 0.61 | 0.95 | 0.77 |
| 76 | 6.24 | Cl 79% | 1.12 | 0.63 | 0.91 | 0.88 |
| 77 | 6.32 | Cl 69% | 0.44 | 0.74 | 0.76 | 0.65 |
| 78 | 6.41 | Cl 56% | 0.46 | 0.75 | 0.50 | 0.57 |
| 79 | 6.44 | Ga 51% | 0.38 | 0.31 | 0.28 | 0.32 |
| 80 | 6.51 | Cl 67% | 0.28 | 0.84 | 0.74 | 0.62 |
| 81 | 6.66 | Cl 67% | 0.49 | 0.33 | 0.36 | 0.39 |
| 82 | 6.73 | Cl 70% | 0.74 | 0.63 | 0.44 | 0.60 |
| 83 | 6.78 | Cl 68% | 0.41 | 0.37 | 0.75 | 0.51 |
| 84 | 6.91 | Cl 69% | 0.96 | −0.16 | 0.16 | 0.32 |
| 85 | 7.03 | Cl 69% | 0.13 | 0.19 | 0.52 | 0.28 |
| 86 | 7.16 | Cl 74% | 0.25 | 0.28 | 0.36 | 0.30 |
| 87 | 7.55 | Cl 69% | 0.28 | 0.48 | 0.44 | 0.40 |
| 88 | 7.58 | Cl 65% | 0.00 | 0.31 | 0.42 | 0.24 |
| 89 | 7.82 | Cl 67% | 0.89 | 0.57 | 0.59 | 0.68 |
| 90 | 7.95 | Cl 69% | 0.37 | 0.67 | 0.69 | 0.58 |
| 91 | 8.00 | Cl 74% | 0.44 | 0.40 | 0.23 | 0.35 |
| 92 | 8.15 | Cl 70% | 0.17 | 0.69 | 0.66 | 0.51 |
| 93 | 8.21 | Cl 63% | 0.49 | 0.30 | 0.50 | 0.43 |
| 94 | 8.30 | Cl 65% | 0.39 | 0.39 | 0.33 | 0.37 |
| 95 | 8.35 | Cl 68% | 0.75 | 0.55 | 0.10 | 0.47 |
| 96 | 8.43 | Cl 69% | 0.20 | 0.51 | 0.74 | 0.48 |
| 97 | 8.50 | Cl 69% | 0.68 | 0.54 | 0.51 | 0.58 |
| 98 | 8.64 | Cl 71% | 0.57 | 0.17 | 0.28 | 0.34 |
| 99 | 8.75 | Cl 70% | 0.27 | 0.66 | 0.77 | 0.57 |
| 100 | 8.78 | Cl 69% | 0.47 | 0.76 | 0.70 | 0.64 |
| 101 | 8.91 | Cl 74% | 0.15 | 0.72 | 0.30 | 0.39 |
| 102 | 9.08 | Cl 70% | 0.15 | 0.65 | 0.53 | 0.45 |
| 103 | 9.10 | Cl 65% | 0.38 | 0.56 | 0.70 | 0.55 |
| 104 | 9.15 | Cl 59% | 0.40 | 0.46 | 0.44 | 0.44 |
| 105 | 9.31 | Cl 44% | 0.26 | 0.79 | 0.38 | 0.48 |
| 106 | 9.42 | Cl 65% | −0.05 | 0.76 | 0.16 | 0.29 |
| 107 | 9.57 | Cl 58% | 0.13 | 1.00 | 0.69 | 0.61 |
| 108 | 9.63 | Cl 63% | 0.05 | 0.69 | −0.46 | 0.10 |
| 109 | 9.77 | Cl 63% | 0.29 | 0.43 | 0.25 | 0.33 |
| 110 | 10.05 | Co 37% | 0.03 | 0.44 | 1.48 | 0.65 |
| 111 | 10.11 | Cl 62% | −0.06 | 0.32 | 0.69 | 0.32 |
| 112 | 10.16 | Co 66% | 1.48 | 0.68 | 0.15 | 0.77 |
| 113 | 10.47 | Cl 80% | 0.11 | 0.38 | 0.38 | 0.29 |
| 114 | 10.65 | Cl 58% | 0.03 | 0.67 | 0.06 | 0.25 |
| 115 | 10.82 | Co 68% | 1.40 | 0.23 | 0.37 | 0.67 |
| 116 | 10.89 | Co 57% | 0.65 | 0.50 | 1.00 | 0.72 |
| 117 | 11.14 | Cl 54% | 0.12 | 0.60 | 0.29 | 0.34 |
| 118 | 11.18 | Cl 49% | 0.23 | 0.64 | 0.05 | 0.31 |
| 119 | 11.46 | Co 54% | 0.09 | 0.51 | 0.49 | 0.36 |
| 120 | 13.41 | Cl 63% | 0.12 | 0.47 | 0.37 | 0.32 |

Over the whole mesh, with the branches numbered by frequency at each wave vector:

| Branch | Range (THz) | Mean γ | Its standard deviation | Heat capacity at 300 K (k) | Mostly |
| --- | --- | --- | --- | --- | --- |
| 1 | 0.18 to 0.71 | 0.83 | 0.83 | 0.999 | Cl 58% |
| 2 | 0.20 to 0.83 | 1.44 | 0.77 | 0.999 | Cl 59% |
| 3 | 0.29 to 0.93 | 1.07 | 0.58 | 0.999 | Cl 61% |
| 4 | 0.55 to 1.02 | 0.92 | 0.56 | 0.998 | Cl 63% |
| 5 | 0.86 to 1.11 | 0.97 | 0.34 | 0.998 | Cl 64% |
| 6 | 0.95 to 1.22 | 1.09 | 0.41 | 0.997 | Cl 61% |
| 7 | 1.10 to 1.28 | 1.14 | 0.51 | 0.997 | Cl 61% |
| 8 | 1.21 to 1.41 | 1.02 | 0.36 | 0.996 | Cl 61% |
| 9 | 1.28 to 1.51 | 1.01 | 0.49 | 0.996 | Cl 60% |
| 10 | 1.37 to 1.59 | 0.84 | 0.37 | 0.995 | Cl 58% |
| 11 | 1.45 to 1.67 | 0.75 | 0.40 | 0.995 | Cl 60% |
| 12 | 1.51 to 1.74 | 0.71 | 0.27 | 0.994 | Cl 60% |
| 13 | 1.64 to 1.83 | 0.72 | 0.33 | 0.994 | Cl 58% |
| 14 | 1.76 to 1.89 | 0.61 | 0.27 | 0.993 | Cl 56% |
| 15 | 1.82 to 1.97 | 0.74 | 0.18 | 0.992 | Cl 54% |
| 16 | 1.90 to 2.03 | 0.65 | 0.20 | 0.992 | Cl 51% |
| 17 | 1.98 to 2.08 | 0.62 | 0.27 | 0.991 | Cl 51% |
| 18 | 2.03 to 2.12 | 0.47 | 0.16 | 0.991 | Ga 50% |
| 19 | 2.09 to 2.20 | 0.41 | 0.18 | 0.990 | Ga 48% |
| 20 | 2.15 to 2.30 | 0.41 | 0.19 | 0.990 | Cl 48% |
| 21 | 2.20 to 2.37 | 0.30 | 0.21 | 0.989 | Cl 51% |
| 22 | 2.26 to 2.42 | 0.46 | 0.18 | 0.988 | Cl 54% |
| 23 | 2.35 to 2.50 | 0.30 | 0.16 | 0.987 | Cl 51% |
| 24 | 2.41 to 2.54 | 0.36 | 0.16 | 0.987 | Cl 55% |
| 25 | 2.51 to 2.60 | 0.33 | 0.16 | 0.986 | Cl 54% |
| 26 | 2.55 to 2.65 | 0.29 | 0.17 | 0.986 | Cl 50% |
| 27 | 2.61 to 2.71 | 0.34 | 0.14 | 0.985 | Cl 51% |
| 28 | 2.67 to 2.77 | 0.42 | 0.13 | 0.984 | Cl 54% |
| 29 | 2.72 to 2.81 | 0.54 | 0.14 | 0.984 | Cl 55% |
| 30 | 2.78 to 2.86 | 0.55 | 0.14 | 0.983 | Cl 58% |
| 31 | 2.83 to 2.90 | 0.67 | 0.15 | 0.983 | Cl 57% |
| 32 | 2.87 to 2.97 | 0.67 | 0.18 | 0.982 | Cl 59% |
| 33 | 2.92 to 3.03 | 0.60 | 0.13 | 0.982 | Cl 60% |
| 34 | 2.95 to 3.06 | 0.63 | 0.11 | 0.981 | Cl 61% |
| 35 | 3.02 to 3.11 | 0.65 | 0.10 | 0.980 | Cl 64% |
| 36 | 3.07 to 3.20 | 0.57 | 0.14 | 0.979 | Cl 57% |
| 37 | 3.14 to 3.26 | 0.63 | 0.13 | 0.979 | Cl 59% |
| 38 | 3.18 to 3.32 | 0.57 | 0.12 | 0.978 | Cl 56% |
| 39 | 3.27 to 3.35 | 0.56 | 0.12 | 0.977 | Cl 60% |
| 40 | 3.32 to 3.41 | 0.61 | 0.11 | 0.976 | Cl 59% |
| 41 | 3.36 to 3.48 | 0.58 | 0.12 | 0.975 | Cl 58% |
| 42 | 3.43 to 3.52 | 0.61 | 0.13 | 0.975 | Cl 56% |
| 43 | 3.48 to 3.61 | 0.64 | 0.11 | 0.974 | Cl 57% |
| 44 | 3.54 to 3.67 | 0.59 | 0.10 | 0.973 | Cl 57% |
| 45 | 3.57 to 3.72 | 0.58 | 0.10 | 0.972 | Cl 58% |
| 46 | 3.65 to 3.77 | 0.55 | 0.11 | 0.971 | Cl 59% |
| 47 | 3.69 to 3.85 | 0.60 | 0.12 | 0.970 | Cl 59% |
| 48 | 3.76 to 3.89 | 0.51 | 0.14 | 0.969 | Cl 60% |
| 49 | 3.82 to 3.95 | 0.50 | 0.10 | 0.968 | Cl 58% |
| 50 | 3.89 to 4.00 | 0.54 | 0.11 | 0.967 | Cl 62% |
| 51 | 3.93 to 4.04 | 0.57 | 0.08 | 0.967 | Cl 61% |
| 52 | 3.98 to 4.12 | 0.58 | 0.07 | 0.966 | Cl 64% |
| 53 | 4.03 to 4.18 | 0.62 | 0.11 | 0.965 | Cl 65% |
| 54 | 4.09 to 4.25 | 0.58 | 0.14 | 0.964 | Cl 64% |
| 55 | 4.14 to 4.30 | 0.60 | 0.13 | 0.963 | Cl 64% |
| 56 | 4.24 to 4.37 | 0.59 | 0.11 | 0.962 | Cl 65% |
| 57 | 4.29 to 4.41 | 0.59 | 0.10 | 0.961 | Cl 68% |
| 58 | 4.36 to 4.49 | 0.71 | 0.12 | 0.959 | Cl 70% |
| 59 | 4.43 to 4.57 | 0.55 | 0.11 | 0.958 | Cl 67% |
| 60 | 4.56 to 4.69 | 0.48 | 0.11 | 0.955 | Cl 58% |
| 61 | 4.62 to 4.78 | 0.44 | 0.10 | 0.954 | Cl 61% |
| 62 | 4.68 to 4.87 | 0.49 | 0.06 | 0.953 | Cl 61% |
| 63 | 4.82 to 4.95 | 0.49 | 0.10 | 0.951 | Cl 60% |
| 64 | 4.93 to 5.08 | 0.47 | 0.08 | 0.948 | Cl 59% |
| 65 | 5.08 to 5.22 | 0.44 | 0.08 | 0.945 | Cl 58% |
| 66 | 5.14 to 5.30 | 0.40 | 0.08 | 0.944 | Cl 57% |
| 67 | 5.27 to 5.44 | 0.38 | 0.05 | 0.941 | Cl 61% |
| 68 | 5.38 to 5.56 | 0.27 | 0.06 | 0.939 | Cl 68% |
| 69 | 5.41 to 5.68 | 0.46 | 0.10 | 0.936 | Cl 63% |
| 70 | 5.56 to 5.74 | 0.58 | 0.17 | 0.934 | Cl 73% |
| 71 | 5.59 to 5.82 | 0.61 | 0.13 | 0.933 | Cl 73% |
| 72 | 5.76 to 5.87 | 0.69 | 0.12 | 0.931 | Cl 74% |
| 73 | 5.80 to 5.91 | 0.72 | 0.12 | 0.930 | Cl 74% |
| 74 | 5.86 to 6.13 | 0.68 | 0.08 | 0.927 | Cl 69% |
| 75 | 5.92 to 6.17 | 0.67 | 0.06 | 0.926 | Cl 66% |
| 76 | 6.03 to 6.29 | 0.70 | 0.08 | 0.923 | Cl 69% |
| 77 | 6.06 to 6.38 | 0.76 | 0.12 | 0.921 | Cl 70% |
| 78 | 6.20 to 6.42 | 0.71 | 0.21 | 0.919 | Cl 69% |
| 79 | 6.26 to 6.49 | 0.63 | 0.15 | 0.918 | Cl 66% |
| 80 | 6.35 to 6.60 | 0.61 | 0.10 | 0.915 | Cl 67% |
| 81 | 6.45 to 6.70 | 0.52 | 0.05 | 0.913 | Cl 72% |
| 82 | 6.61 to 6.77 | 0.59 | 0.05 | 0.910 | Cl 67% |
| 83 | 6.75 to 6.89 | 0.46 | 0.06 | 0.906 | Cl 71% |
| 84 | 6.89 to 7.07 | 0.23 | 0.12 | 0.902 | Cl 74% |
| 85 | 6.99 to 7.19 | 0.34 | 0.13 | 0.899 | Cl 71% |
| 86 | 7.15 to 7.43 | 0.38 | 0.08 | 0.894 | Cl 68% |
| 87 | 7.37 to 7.58 | 0.33 | 0.04 | 0.888 | Cl 71% |
| 88 | 7.58 to 7.81 | 0.49 | 0.12 | 0.882 | Cl 66% |
| 89 | 7.77 to 7.92 | 0.57 | 0.09 | 0.878 | Cl 69% |
| 90 | 7.89 to 8.02 | 0.53 | 0.05 | 0.876 | Cl 70% |
| 91 | 8.00 to 8.17 | 0.37 | 0.04 | 0.871 | Cl 69% |
| 92 | 8.12 to 8.26 | 0.45 | 0.03 | 0.869 | Cl 68% |
| 93 | 8.17 to 8.35 | 0.43 | 0.04 | 0.866 | Cl 69% |
| 94 | 8.29 to 8.45 | 0.39 | 0.06 | 0.864 | Cl 66% |
| 95 | 8.35 to 8.52 | 0.46 | 0.05 | 0.861 | Cl 67% |
| 96 | 8.42 to 8.58 | 0.46 | 0.05 | 0.859 | Cl 69% |
| 97 | 8.50 to 8.63 | 0.53 | 0.06 | 0.857 | Cl 72% |
| 98 | 8.60 to 8.69 | 0.47 | 0.08 | 0.855 | Cl 70% |
| 99 | 8.67 to 8.76 | 0.48 | 0.07 | 0.853 | Cl 71% |
| 100 | 8.75 to 8.83 | 0.56 | 0.06 | 0.850 | Cl 70% |
| 101 | 8.78 to 8.96 | 0.44 | 0.03 | 0.847 | Cl 70% |
| 102 | 8.93 to 9.08 | 0.45 | 0.03 | 0.844 | Cl 68% |
| 103 | 8.97 to 9.16 | 0.48 | 0.03 | 0.842 | Cl 67% |
| 104 | 9.12 to 9.28 | 0.48 | 0.03 | 0.837 | Cl 63% |
| 105 | 9.27 to 9.37 | 0.45 | 0.03 | 0.834 | Co 47% |
| 106 | 9.40 to 9.65 | 0.31 | 0.03 | 0.828 | Cl 63% |
| 107 | 9.52 to 9.78 | 0.34 | 0.07 | 0.823 | Cl 63% |
| 108 | 9.61 to 9.85 | 0.38 | 0.09 | 0.820 | Cl 61% |
| 109 | 9.75 to 9.98 | 0.42 | 0.08 | 0.817 | Cl 61% |
| 110 | 10.04 to 10.12 | 0.53 | 0.15 | 0.809 | Cl 42% |
| 111 | 10.10 to 10.21 | 0.42 | 0.17 | 0.806 | Cl 49% |
| 112 | 10.16 to 10.48 | 0.47 | 0.16 | 0.799 | Cl 53% |
| 113 | 10.45 to 10.71 | 0.49 | 0.17 | 0.793 | Cl 47% |
| 114 | 10.65 to 10.76 | 0.30 | 0.05 | 0.788 | Cl 53% |
| 115 | 10.76 to 10.87 | 0.53 | 0.17 | 0.784 | Co 34% |
| 116 | 10.86 to 11.14 | 0.52 | 0.12 | 0.777 | Co 39% |
| 117 | 11.03 to 11.21 | 0.38 | 0.12 | 0.772 | Cl 42% |
| 118 | 11.18 to 11.44 | 0.46 | 0.10 | 0.768 | Co 43% |
| 119 | 11.42 to 11.73 | 0.37 | 0.05 | 0.758 | Co 52% |
| 120 | 13.37 to 13.45 | 0.32 | 0.00 | 0.691 | Cl 63% |

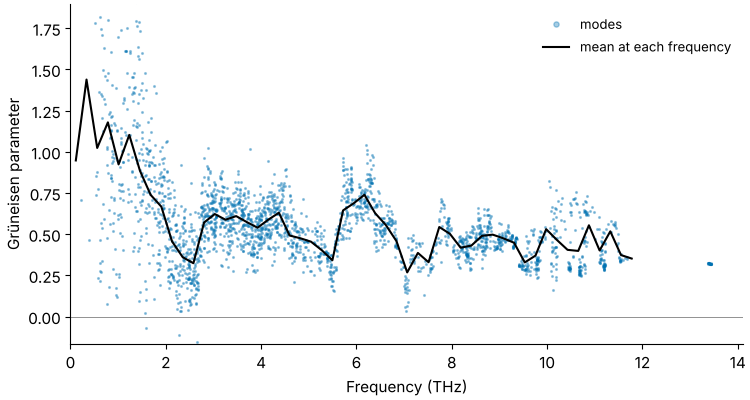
The volume Grüneisen parameters of 2,500 modes of F1 picked at random from the mesh, of which 20 lie outside the plot. A positive one softens as the crystal swells. Modes with a negative one hold 0.4% of the heat capacity at 300 K.

#### Expansion to first order

Warming at a fixed cell builds up a thermal pressure, positive in compression, whose slope with temperature is Σ c·γᵢ/V over the modes, where c is a mode's heat capacity. Letting the cell yield turns that into α = S·Σ c·γ/V. At 300 K, Cv = 2.7791 k per atom and V = 25.043 Å³ per atom, so Cv/V = 1.5321 MPa/K.

| Direction | γ, weighted by heat capacity | Thermal pressure's slope (MPa/K) | α (10⁻⁶/K) |
| --- | --- | --- | --- |
| xx | 0.475 | 0.728 | 15.93 |
| yy | 0.597 | 0.915 | 17.81 |
| zz | 0.619 | 0.948 | 18.33 |
| yz | 0.039 | 0.060 | 8.11 |
| xz | 0.031 | 0.047 | 36.45 |
| xy | −0.063 | −0.097 | 10.85 |

The first three add up to a volume coefficient of 52.1×10⁻⁶/K, and the shears are engineering strains. The tensor's principal values are −1.2, 15.6, 37.6×10⁻⁶/K. Zero-point motion alone swells the static cell by 0.59% in volume. The heat capacity at constant pressure adds T·V·α·C·α, which is 0.0253 k per atom at 300 K.

| T (K) | γ = αBV/Cv | α along a (10⁻⁶/K) | along b | along c | α volume | Volume over the static one (%) | Cp (J/(K mol of atoms)) |
| --- | --- | --- | --- | --- | --- | --- | --- |
| 30 | 0.878 | 4.58 | 3.86 | 2.12 | 14.35 | 0.604 | 3.984 |
| 40 | 0.776 | 5.98 | 5.05 | 3.34 | 19.19 | 0.621 | 6.029 |
| 50 | 0.719 | 7.22 | 6.11 | 4.59 | 23.49 | 0.643 | 7.963 |
| 75 | 0.646 | 9.74 | 8.38 | 7.31 | 32.01 | 0.713 | 12.083 |
| 100 | 0.610 | 11.57 | 10.19 | 9.31 | 38.00 | 0.801 | 15.218 |
| 125 | 0.588 | 12.87 | 11.56 | 10.71 | 42.20 | 0.901 | 17.526 |
| 150 | 0.575 | 13.80 | 12.58 | 11.69 | 45.16 | 1.011 | 19.204 |
| 200 | 0.560 | 14.94 | 13.88 | 12.89 | 48.83 | 1.246 | 21.343 |
| 250 | 0.553 | 15.57 | 14.62 | 13.55 | 50.85 | 1.496 | 22.564 |
| 300 | 0.549 | 15.95 | 15.07 | 13.94 | 52.06 | 1.754 | 23.317 |
| 350 | 0.546 | 16.19 | 15.36 | 14.19 | 52.84 | 2.016 | 23.814 |
| 400 | 0.544 | 16.35 | 15.55 | 14.35 | 53.36 | 2.282 | 24.162 |
| 450 | 0.543 | 16.46 | 15.69 | 14.47 | 53.72 | 2.549 | 24.420 |
| 500 | 0.542 | 16.55 | 15.79 | 14.56 | 53.99 | 2.819 | 24.618 |
| 600 | 0.541 | 16.66 | 15.92 | 14.67 | 54.34 | 3.361 | 24.908 |
| 700 | 0.541 | 16.72 | 16.01 | 14.74 | 54.56 | 3.905 | 25.117 |
| 800 | 0.540 | 16.77 | 16.06 | 14.78 | 54.70 | 4.451 | 25.281 |

Under 30 K the mesh is too coarse for the few modes that count. By 900 K the strain from warming has passed 1.7% in the mean or 3% in one direction, and a theory of first order gives no value.

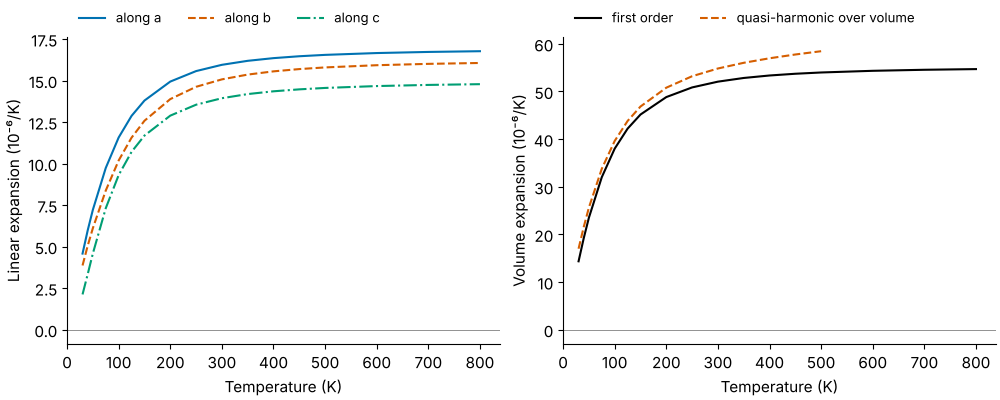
The coefficients of thermal expansion of F1, along the conventional cell's axes to first order (left) and of its volume (right). The first-order curves end before the strain from warming passes 1.7% in the mean or 3% in one direction. The quasi-harmonic curve ends where its least free energy leaves the volumes in the fit, or at 1,000 K.

#### The quasi-harmonic approximation over volume

At each of these volumes the cell's shape and the atoms were relaxed in the static potential, and the phonons were calculated again. Energies are in meV per atom, the static one being measured from the static minimum.

| Change (%) | Volume (Å³/atom) | Static energy | Static pressure (GPa) | Lowest mode (THz) | Mean (THz) | Phonons' free energy at 0 K | 300 K | 600 K | 900 K | In the fit |
| --- | --- | --- | --- | --- | --- | --- | --- | --- | --- | --- |
| −3.5 | 24.166 | 1.72 | 0.660 | 0.19 | 5.433 | 33.70 | −23.24 | −158.74 | −333.79 | yes |
| −2.0 | 24.542 | 0.54 | 0.354 | 0.18 | 5.392 | 33.45 | −23.94 | −160.08 | −335.78 | yes |
| −1.0 | 24.792 | 0.13 | 0.169 | 0.18 | 5.366 | 33.29 | −24.40 | −160.96 | −337.09 | yes |
| 0.0 | 25.043 | 0.00 | 0.000 | 0.18 | 5.341 | 33.13 | −24.84 | −161.81 | −338.35 | yes |
| 1.0 | 25.293 | 0.12 | −0.153 | 0.18 | 5.318 | 32.99 | −25.28 | −162.65 | −339.60 | yes |
| 2.0 | 25.544 | 0.47 | −0.290 | 0.17 | 5.298 | 32.86 | −25.69 | −163.43 | −340.76 | yes |
| 3.5 | 25.919 | 1.35 | −0.443 | 0.15 | 5.276 | 32.73 | −26.27 | −164.56 | −342.44 | yes |
| 5.0 | 26.295 | 2.32 | −0.520 | 0.18 | 5.276 | 32.73 | −26.07 | −164.14 | −341.82 | no |
| 7.0 | 26.796 | 4.30 | −0.740 | 0.18 | 5.235 | 32.48 | −26.76 | −165.48 | −343.81 | no |
| 9.5 | 27.422 | 7.67 | −0.981 | 0.18 | 5.187 | 32.18 | −27.64 | −167.16 | −346.30 | no |

Modes that are imaginary or under 0.1 THz are left out of the sums, and take their entropy with them. So the fit uses the longest run of volumes round the static one in which a real lowest mode keeps a third of its frequency, the share that is left out changes by under 0.05%, the cell relaxed, and the results lie on smooth curves.

The static energy is fitted by a third-order Birch–Murnaghan curve, which gives the calculated pressures within 0.03 GPa, and the phonons' free energy by a parabola, which misses it at 300 K by at most 0.009 meV per atom. Their sum F is least at the equilibrium volume. There B = V·∂²F/∂V², α = (∂s/∂V)/B with s the entropy, and Cp = Cv + T·V·B·α².

| T (K) | Volume (Å³/atom) | B (GPa) | α volume (10⁻⁶/K) | The same to first order | Cp (J/(K mol of atoms)) |
| --- | --- | --- | --- | --- | --- |
| 0 | 25.1809 | 16.0 | 0.0 | 0.0 | 0.000 |
| 50 | 25.1980 | 15.7 | 25.6 | 23.5 | 7.992 |
| 75 | 25.2168 | 15.6 | 33.8 | 32.0 | 12.116 |
| 100 | 25.2401 | 15.4 | 39.6 | 38.0 | 15.253 |
| 125 | 25.2668 | 15.3 | 43.8 | 42.2 | 17.559 |
| 150 | 25.2953 | 15.2 | 46.8 | 45.2 | 19.234 |
| 200 | 25.3575 | 14.9 | 50.8 | 48.8 | 21.366 |
| 250 | 25.4237 | 14.6 | 53.2 | 50.9 | 22.581 |
| 300 | 25.4925 | 14.4 | 54.8 | 52.1 | 23.327 |
| 350 | 25.5630 | 14.1 | 56.0 | 52.8 | 23.819 |
| 400 | 25.6354 | 13.9 | 57.0 | 53.4 | 24.163 |
| 450 | 25.7090 | 13.6 | 57.8 | 53.7 | 24.416 |
| 500 | 25.7839 | 13.4 | 58.5 | 54.0 | 24.611 |

By 600 K the least free energy has left the volumes in the fit, and no value is given.

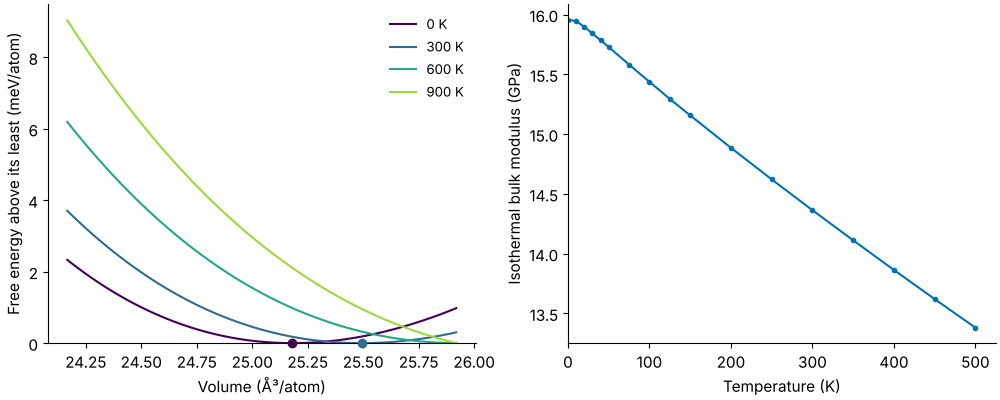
The fitted quasi-harmonic free energy of F1 against volume, each curve measured from its own lowest value, with a dot on each minimum that lies inside the range (left). The bulk modulus is the curvature at the minimum (right).

#### Error bars

The first-order calculation was repeated with a supercell of 640 atoms, a mesh of 8×6×4 and strains of ±1.0%. Its lowest mode is 0.21 THz. At 300 K the two runs give the following.

| Run | α along a (10⁻⁶/K) | along b | along c | α volume | γ = αBV/Cv | Static B (GPa) | Cp (J/(K mol of atoms)) | Entropy (J/(K mol of atoms)) |
| --- | --- | --- | --- | --- | --- | --- | --- | --- |
| Main | 15.95 | 15.07 | 13.94 | 52.06 | 0.55 | 16.15 | 23.32 | 34.89 |
| Repeated | 16.20 | 15.28 | 13.93 | 52.57 | 0.55 | 16.13 | 23.32 | 34.89 |

The fit over volume was repeated without an outer volume.

| Fit | B (GPa) | α volume (10⁻⁶/K) |
| --- | --- | --- |
| All volumes | 14.36 | 54.83 |
| Without the smallest | 14.44 | 54.37 |
| Without the largest | 14.66 | 54.20 |

| Value | Source | Arithmetic | Change |
| --- | --- | --- | --- |
| Volume expansion, first order (10⁻⁶/K) | supercell, mesh and strain | 52.57 − 52.06 | 0.51 |
| Volume expansion, first order (10⁻⁶/K) | the two theories | 54.83 − 52.06 | 2.77 |
| Volume expansion, quasi-harmonic over volume (10⁻⁶/K) | the two theories | 52.06 − 54.83 | −2.77 |
| Volume expansion, quasi-harmonic over volume (10⁻⁶/K) | the fit's range | 54.20 − 54.83 | −0.63 |
| Grüneisen parameter, αBV/Cv | supercell, mesh and strain | 0.55 − 0.55 | 0.00 |
| Grüneisen parameter, αBV/Cv | the two theories | 2.77 × 0.0105, which is BV/Cv in 10⁶ K | 0.03 |
| Cp (J/(K mol of atoms)) | supercell, mesh and strain | 23.32 − 23.32 | 0.00 |
| Cp (J/(K mol of atoms)) | the expansion's bar | 2 × 2.82/54.49 × 0.21, which is Cp − Cv; 54.49 is the sum of the principal expansions without their signs | 0.02 |
| Vibrational entropy (J/(K mol of atoms)) | supercell, mesh and strain | 34.89 − 34.89 | 0.00 |
| Static bulk modulus (GPa) | supercell, mesh and strain | 16.13 − 16.15 | −0.02 |
| Bulk modulus, quasi-harmonic over volume (GPa) | the fit's range | 14.66 − 14.36 | 0.30 |

A value's bar is the root of the sum of the squares of its changes, and at least one in the last place that is printed.

### The polymorph's values

| At 300 K | Value | Error bar | The bar covers |
| --- | --- | --- | --- |
| Volume expansion, first order (10⁻⁶/K) | 52.1 | ±2.8 | supercell, mesh and strain; the two theories |
| Volume expansion, quasi-harmonic over volume (10⁻⁶/K) | 54.8 | ±2.8 | the two theories; the fit's range |
| Grüneisen parameter, αBV/Cv | 0.55 | ±0.03 | supercell, mesh and strain; the two theories |
| Cp (J/(K mol of atoms)) | 23.32 | ±0.02 | supercell, mesh and strain; the expansion's bar |
| Vibrational entropy (J/(K mol of atoms)) | 34.89 | ±0.01 | supercell, mesh and strain |
| Static bulk modulus (GPa) | 16.1 | ±0.1 | supercell, mesh and strain |
| Bulk modulus, quasi-harmonic over volume (GPa) | 14.4 | ±0.3 | the fit's range |
| Cp (J/(g K)) | 0.485 | ±0.001 | supercell, mesh and strain; the expansion's bar |
| Debye temperature of the hot limit, from the mean square frequency (K) | 381 | not calculated | nothing |

The linear expansion of F1 at 300 K, to first order and in 10⁻⁶/K, is:

| Run | Along a | Along b | Along c | Least principal value | Middle | Greatest |
| --- | --- | --- | --- | --- | --- | --- |
| Main | 15.9 | 15.1 | 13.9 | −1.2 | 15.6 | 37.6 |
| Repeated with other settings | 16.2 | 15.3 | 13.9 | −0.1 | 15.6 | 37.0 |

As a test, six supercells were drawn from the harmonic phonons' own distribution of displacements, with zero-point motion. This is the rms force that the harmonic constants miss in them, as a share of the whole, at the first of 100, 300 and 600 K where it passes 40%. The test's supercell is smaller than the phonons', and has harmonic constants of its own. A large share need not shift an element's mean frequency much.

| T (K) | All atoms of F1 | Cl | Co | Ga |
| --- | --- | --- | --- | --- |
| 600 | 48% | 53% | 45% | 42% |

No bar covers anharmonicity beyond the quasi-harmonic level or the functional's error. The potential has no spins, so magnetic order, its heat capacity and its coupling to the lattice are left out. In F1 48% of the rms force at 600 K isn't harmonic, so its values at that temperature and above are rough. No separate long-range electric term is added to the phonons, so the splitting of longitudinal from transverse optical modes is missing at Γ and rough near it. Values above room temperature assume that the phase survives.

## Thermal conductivity of the lattice of polymorph F1

The phonons here are calculated in the learned interatomic potential that was used for the structure search.

Phonons carry heat in two ways. Each mode travels as a particle until it is scattered, which gives κ = Σ c·v·v·τ/V from its heat capacity c, group velocity v and lifetime τ. Where branches lie closer together than their widths, heat also passes between them like a wave. That second part, the coherence, comes from the terms of the Green–Kubo formula that join two different branches at one wave vector, each weighted by a Lorentzian of their difference in frequency with the sum of their widths. It is negligible in simple crystals, but its share grows with temperature, and it can dominate in large or soft cells. Both need the modes' widths, and so the cubic part of the energy.

Polymorph F1's values are those of ordering F1-1 (P1, 40 atoms) alone. It stands for 100% of the weight at 300 K, which is its own and that of any other orderings that weren't calculated and are assigned to it. It is periodic, so disorder among the sites isn't included.

### Polymorph F1

The structure (40 atoms in the primitive cell) is at rest in the potential, and its harmonic constants come from a supercell of 1680 atoms.

#### How anharmonic it is

Six supercells were drawn at each temperature from the harmonic phonons' own distribution of displacements, with zero-point motion and without modes under 0.3 THz. The measure is the rms of the force that the harmonic constants miss, over the rms of the whole force. The test's supercell is smaller than the phonons', and has harmonic constants of its own. Perturbation theory is taken here to be rough where that passes 0.4.

| T (K) | All atoms | Cl | Co | Ga |
| --- | --- | --- | --- | --- |
| 100 | 0.201 | 0.220 | 0.146 | 0.203 |
| 300 | 0.321 | 0.363 | 0.253 | 0.295 |
| 600 | 0.476 | 0.528 | 0.447 | 0.417 |

#### Third-order force constants

Each atom of the primitive cell was moved by ±0.03 Å along each axis, together with each atom within 6.51 Å of it, in a supercell of 160 atoms. That took 66,888 supercells. From the force F on a third atom, Φ = −[F(+,+) − F(+,−) − F(−,+) + F(−,−)]/(4h²), where h is the step. The constants were kept for the 42,826 ordered sets of three atoms, the first in the primitive cell, that all lie within that range of one another. They should not depend on the order of the three, and averaging over the orders changed them by 0.63%. They should also sum to zero over any one atom, since moving the whole crystal costs nothing. The cut-off breaks that rule slightly, and restoring it changed them by 0.73%.

#### Widths

A mode decays into two others, or merges with one, at a rate given by the golden rule, and its width is that rate over 2π. The sum runs over a mesh of 105 wave vectors, of which 53 are distinct, with tetrahedra for the conservation of energy. Natural isotopes add a width that doesn't depend on temperature. Widths here are full widths in THz, and a lifetime is τ = 1/(2π × width). These are the optical modes at Γ. The rule fails for a mode that is wider than its frequency, and overstates the isotopes' width in a flat branch. No separate long-range electric term is added to the phonons, so the splitting of longitudinal from transverse optical modes is missing at Γ and rough near it.

| Mode | THz | Width at 100 K | 300 K | 600 K | From isotopes | Lifetime at 300 K (ps) |
| --- | --- | --- | --- | --- | --- | --- |
| 4 | 0.54 | 0.0237 | 0.0764 | 0.1541 | 0.0000 | 2.08 |
| 5 | 0.86 | 0.0181 | 0.0582 | 0.1173 | 0.0001 | 2.73 |
| 6 | 1.04 | 0.0189 | 0.0631 | 0.1278 | 0.0003 | 2.51 |
| 7 | 1.22 | 0.0313 | 0.1032 | 0.2086 | 0.0002 | 1.54 |
| 8 | 1.22 | 0.0397 | 0.1252 | 0.2520 | 0.0003 | 1.27 |
| 9 | 1.41 | 0.0276 | 0.0902 | 0.1823 | 0.0002 | 1.76 |
| 10 | 1.49 | 0.0347 | 0.1115 | 0.2249 | 0.0003 | 1.42 |
| 11 | 1.62 | 0.0528 | 0.1755 | 0.3553 | 0.0003 | 0.905 |
| 12 | 1.67 | 0.0222 | 0.0743 | 0.1506 | 0.0004 | 2.13 |
| 13 | 1.77 | 0.0243 | 0.0814 | 0.1651 | 0.0006 | 1.94 |
| 14 | 1.88 | 0.0172 | 0.0605 | 0.1236 | 0.0002 | 2.62 |
| 15 | 1.94 | 0.0360 | 0.1193 | 0.2416 | 0.0005 | 1.33 |
| 16 | 1.95 | 0.0208 | 0.0688 | 0.1392 | 0.0006 | 2.30 |
| 17 | 2.04 | 0.0228 | 0.0754 | 0.1527 | 0.0008 | 2.09 |
| 18 | 2.08 | 0.0258 | 0.0935 | 0.1915 | 0.0013 | 1.68 |
| 19 | 2.12 | 0.0367 | 0.1267 | 0.2576 | 0.0007 | 1.25 |
| 20 | 2.17 | 0.0469 | 0.1594 | 0.3237 | 0.0006 | 0.995 |
| 21 | 2.26 | 0.0338 | 0.1100 | 0.2222 | 0.0007 | 1.44 |
| 22 | 2.27 | 0.0291 | 0.1044 | 0.2137 | 0.0006 | 1.52 |
| 23 | 2.36 | 0.0307 | 0.1008 | 0.2042 | 0.0006 | 1.57 |
| 24 | 2.48 | 0.0286 | 0.1013 | 0.2072 | 0.0020 | 1.54 |
| 25 | 2.54 | 0.0193 | 0.0709 | 0.1457 | 0.0016 | 2.19 |
| 26 | 2.60 | 0.0260 | 0.0950 | 0.1949 | 0.0029 | 1.62 |
| 27 | 2.64 | 0.0287 | 0.0969 | 0.1971 | 0.0031 | 1.59 |
| 28 | 2.66 | 0.0292 | 0.1009 | 0.2058 | 0.0006 | 1.57 |
| 29 | 2.74 | 0.0424 | 0.1506 | 0.3082 | 0.0014 | 1.05 |
| 30 | 2.79 | 0.0420 | 0.1418 | 0.2880 | 0.0003 | 1.12 |
| 31 | 2.86 | 0.0339 | 0.1167 | 0.2375 | 0.0035 | 1.32 |
| 32 | 2.90 | 0.0404 | 0.1367 | 0.2776 | 0.0026 | 1.14 |
| 33 | 2.93 | 0.0495 | 0.1683 | 0.3423 | 0.0013 | 0.938 |
| 34 | 3.02 | 0.0334 | 0.1107 | 0.2244 | 0.0035 | 1.39 |
| 35 | 3.06 | 0.0413 | 0.1444 | 0.2945 | 0.0044 | 1.07 |
| 36 | 3.15 | 0.0468 | 0.1588 | 0.3228 | 0.0018 | 0.991 |
| 37 | 3.16 | 0.0661 | 0.2115 | 0.4265 | 0.0014 | 0.747 |
| 38 | 3.22 | 0.0329 | 0.1106 | 0.2244 | 0.0013 | 1.42 |
| 39 | 3.32 | 0.0338 | 0.1146 | 0.2329 | 0.0025 | 1.36 |
| 40 | 3.34 | 0.0402 | 0.1343 | 0.2726 | 0.0035 | 1.15 |
| 41 | 3.41 | 0.0471 | 0.1572 | 0.3189 | 0.0021 | 0.999 |
| 42 | 3.45 | 0.0537 | 0.1749 | 0.3538 | 0.0016 | 0.902 |
| 43 | 3.50 | 0.0286 | 0.0977 | 0.1986 | 0.0013 | 1.61 |
| 44 | 3.60 | 0.0399 | 0.1383 | 0.2820 | 0.0020 | 1.13 |
| 45 | 3.63 | 0.0464 | 0.1506 | 0.3046 | 0.0022 | 1.04 |
| 46 | 3.69 | 0.0426 | 0.1427 | 0.2896 | 0.0032 | 1.09 |
| 47 | 3.77 | 0.0363 | 0.1166 | 0.2356 | 0.0022 | 1.34 |
| 48 | 3.81 | 0.0335 | 0.1154 | 0.2350 | 0.0024 | 1.35 |
| 49 | 3.92 | 0.0361 | 0.1265 | 0.2580 | 0.0030 | 1.23 |
| 50 | 3.94 | 0.0348 | 0.1136 | 0.2298 | 0.0054 | 1.34 |
| 51 | 4.01 | 0.0428 | 0.1369 | 0.2764 | 0.0041 | 1.13 |
| 52 | 4.02 | 0.0390 | 0.1236 | 0.2493 | 0.0092 | 1.20 |
| 53 | 4.04 | 0.0664 | 0.2049 | 0.4118 | 0.0019 | 0.770 |
| 54 | 4.13 | 0.0295 | 0.1036 | 0.2116 | 0.0030 | 1.49 |
| 55 | 4.17 | 0.0498 | 0.1637 | 0.3314 | 0.0020 | 0.961 |
| 56 | 4.26 | 0.1177 | 0.4747 | 0.9842 | 0.0071 | 0.330 |
| 57 | 4.31 | 0.0625 | 0.2022 | 0.4087 | 0.0045 | 0.770 |
| 58 | 4.39 | 0.0613 | 0.2071 | 0.4211 | 0.0051 | 0.750 |
| 59 | 4.51 | 0.0741 | 0.2344 | 0.4730 | 0.0200 | 0.626 |
| 60 | 4.57 | 0.0797 | 0.2533 | 0.5109 | 0.0000 | 0.628 |
| 61 | 4.62 | 0.0613 | 0.2100 | 0.4278 | 0.0032 | 0.746 |
| 62 | 4.71 | 0.0867 | 0.2831 | 0.5734 | 0.0082 | 0.546 |
| 63 | 4.82 | 0.0676 | 0.2118 | 0.4267 | 0.0016 | 0.746 |
| 64 | 4.98 | 0.0655 | 0.2117 | 0.4282 | 0.0050 | 0.735 |
| 65 | 5.10 | 0.0662 | 0.2121 | 0.4287 | 0.0019 | 0.744 |
| 66 | 5.25 | 0.0538 | 0.1672 | 0.3369 | 0.0064 | 0.917 |
| 67 | 5.31 | 0.0672 | 0.2031 | 0.4075 | 0.0035 | 0.770 |
| 68 | 5.42 | 0.0808 | 0.2612 | 0.5287 | 0.0091 | 0.589 |
| 69 | 5.56 | 0.1036 | 0.3308 | 0.6682 | 0.0061 | 0.472 |
| 70 | 5.69 | 0.1011 | 0.3147 | 0.6339 | 0.0162 | 0.481 |
| 71 | 5.72 | 0.0861 | 0.3038 | 0.6205 | 0.0123 | 0.503 |
| 72 | 5.77 | 0.0885 | 0.2779 | 0.5606 | 0.0410 | 0.499 |
| 73 | 5.88 | 0.0999 | 0.3275 | 0.6636 | 0.0608 | 0.410 |
| 74 | 6.09 | 0.1048 | 0.3517 | 0.7143 | 0.0211 | 0.427 |
| 75 | 6.17 | 0.1022 | 0.3353 | 0.6791 | 0.0093 | 0.462 |
| 76 | 6.24 | 0.1143 | 0.3703 | 0.7491 | 0.0356 | 0.392 |
| 77 | 6.32 | 0.0801 | 0.2475 | 0.4981 | 0.0169 | 0.602 |
| 78 | 6.41 | 0.0651 | 0.1982 | 0.3985 | 0.0068 | 0.776 |
| 79 | 6.44 | 0.0559 | 0.1709 | 0.3436 | 0.0096 | 0.881 |
| 80 | 6.51 | 0.0813 | 0.2628 | 0.5317 | 0.0201 | 0.563 |
| 81 | 6.66 | 0.0583 | 0.1812 | 0.3652 | 0.0091 | 0.836 |
| 82 | 6.73 | 0.1165 | 0.3418 | 0.6838 | 0.0143 | 0.447 |
| 83 | 6.78 | 0.0970 | 0.2903 | 0.5822 | 0.0007 | 0.547 |
| 84 | 6.91 | 0.1682 | 0.5601 | 1.1355 | 0.0012 | 0.284 |
| 85 | 7.03 | 0.1254 | 0.3583 | 0.7143 | 0.0370 | 0.403 |
| 86 | 7.16 | 0.1031 | 0.3053 | 0.6112 | 0.0079 | 0.508 |
| 87 | 7.55 | 0.1345 | 0.3866 | 0.7715 | 0.0422 | 0.371 |
| 88 | 7.58 | 0.1917 | 0.5263 | 1.0442 | 0.0221 | 0.290 |
| 89 | 7.82 | 0.1283 | 0.3413 | 0.6745 | 0.0664 | 0.390 |
| 90 | 7.95 | 0.1443 | 0.3901 | 0.7726 | 0.0197 | 0.388 |
| 91 | 8.00 | 0.1368 | 0.3775 | 0.7496 | 0.0015 | 0.420 |
| 92 | 8.15 | 0.1124 | 0.3093 | 0.6139 | 0.0445 | 0.450 |
| 93 | 8.21 | 0.1778 | 0.4694 | 0.9263 | 0.0148 | 0.329 |
| 94 | 8.30 | 0.1197 | 0.3214 | 0.6362 | 0.0313 | 0.451 |
| 95 | 8.35 | 0.1383 | 0.3651 | 0.7209 | 0.0309 | 0.402 |
| 96 | 8.43 | 0.1702 | 0.4422 | 0.8711 | 0.0298 | 0.337 |
| 97 | 8.50 | 0.1500 | 0.3908 | 0.7701 | 0.0251 | 0.383 |
| 98 | 8.64 | 0.3778 | 0.9031 | 1.7605 | 0.0603 | 0.165 |
| 99 | 8.75 | 0.1516 | 0.3890 | 0.7651 | 0.0082 | 0.401 |
| 100 | 8.78 | 0.1578 | 0.4044 | 0.7951 | 0.0238 | 0.372 |
| 101 | 8.91 | 0.1253 | 0.3196 | 0.6279 | 0.0450 | 0.437 |
| 102 | 9.08 | 0.1112 | 0.2946 | 0.5814 | 0.0130 | 0.517 |
| 103 | 9.10 | 0.1484 | 0.3733 | 0.7321 | 0.0123 | 0.413 |
| 104 | 9.15 | 0.1488 | 0.3683 | 0.7210 | 0.0081 | 0.423 |
| 105 | 9.31 | 0.0886 | 0.2327 | 0.4592 | 0.0347 | 0.595 |
| 106 | 9.42 | 0.0755 | 0.1958 | 0.3857 | 0.0260 | 0.717 |
| 107 | 9.57 | 0.0725 | 0.1867 | 0.3673 | 0.0266 | 0.746 |
| 108 | 9.63 | 0.1050 | 0.2657 | 0.5211 | 0.0268 | 0.544 |
| 109 | 9.77 | 0.1196 | 0.2944 | 0.5755 | 0.0496 | 0.463 |
| 110 | 10.05 | 0.0815 | 0.2009 | 0.3930 | 0.0212 | 0.717 |
| 111 | 10.11 | 0.0646 | 0.1634 | 0.3213 | 0.0714 | 0.678 |
| 112 | 10.16 | 0.0654 | 0.1615 | 0.3158 | 0.0042 | 0.961 |
| 113 | 10.47 | 0.0552 | 0.1402 | 0.2758 | 0.3553 | 0.321 |
| 114 | 10.65 | 0.1008 | 0.3415 | 0.6993 | 0.0050 | 0.459 |
| 115 | 10.82 | 0.0636 | 0.1529 | 0.2977 | 0.0038 | 1.02 |
| 116 | 10.89 | 0.0789 | 0.1853 | 0.3598 | 0.0009 | 0.855 |
| 117 | 11.14 | 0.1320 | 0.3027 | 0.5851 | 0.0196 | 0.494 |
| 118 | 11.18 | 0.0756 | 0.1737 | 0.3359 | 0.0557 | 0.694 |
| 119 | 11.46 | 0.0737 | 0.1642 | 0.3160 | 0.0052 | 0.940 |
| 120 | 13.41 | 0.1118 | 0.2442 | 0.4670 | 0.7959 | 0.153 |

Over the whole mesh at 300 K, with the branches numbered by frequency and the means weighted by heat capacity:

| Branch | Mean THz | Heat capacity (kJ/(m³ K)) | Mean speed (km/s) | Mean width (THz) | Particle conductivity (mW/(m K)) |
| --- | --- | --- | --- | --- | --- |
| 1 | 0.57 | 13.6 | 0.734 | 0.0393 | 29.0 |
| 2 | 0.68 | 13.6 | 0.719 | 0.0498 | 29.4 |
| 3 | 0.80 | 13.6 | 0.663 | 0.0464 | 17.6 |
| 4 | 0.90 | 13.8 | 0.630 | 0.0489 | 10.9 |
| 5 | 0.99 | 13.8 | 0.479 | 0.0500 | 4.9 |
| 6 | 1.10 | 13.7 | 0.539 | 0.0563 | 6.5 |
| 7 | 1.19 | 13.7 | 0.473 | 0.0712 | 3.1 |
| 8 | 1.30 | 13.7 | 0.495 | 0.0870 | 2.5 |
| 9 | 1.41 | 13.7 | 0.453 | 0.0994 | 2.1 |
| 10 | 1.49 | 13.7 | 0.440 | 0.0973 | 2.0 |
| 11 | 1.59 | 13.7 | 0.393 | 0.0959 | 1.4 |
| 12 | 1.66 | 13.7 | 0.352 | 0.0892 | 1.4 |
| 13 | 1.74 | 13.7 | 0.381 | 0.0974 | 1.5 |
| 14 | 1.83 | 13.7 | 0.312 | 0.1000 | 0.9 |
| 15 | 1.91 | 13.7 | 0.286 | 0.1165 | 0.6 |
| 16 | 1.97 | 13.7 | 0.355 | 0.1140 | 1.1 |
| 17 | 2.03 | 13.7 | 0.221 | 0.1161 | 0.4 |
| 18 | 2.08 | 13.7 | 0.248 | 0.1077 | 0.5 |
| 19 | 2.14 | 13.6 | 0.237 | 0.1087 | 0.5 |
| 20 | 2.21 | 13.6 | 0.242 | 0.1081 | 0.5 |
| 21 | 2.28 | 13.6 | 0.274 | 0.1122 | 0.6 |
| 22 | 2.36 | 13.6 | 0.286 | 0.1151 | 0.7 |
| 23 | 2.43 | 13.6 | 0.274 | 0.1141 | 0.6 |
| 24 | 2.49 | 13.6 | 0.225 | 0.1097 | 0.4 |
| 25 | 2.55 | 13.6 | 0.212 | 0.1026 | 0.4 |
| 26 | 2.60 | 13.6 | 0.183 | 0.0956 | 0.3 |
| 27 | 2.65 | 13.6 | 0.177 | 0.1061 | 0.3 |
| 28 | 2.71 | 13.6 | 0.241 | 0.1124 | 0.5 |
| 29 | 2.76 | 13.6 | 0.226 | 0.1285 | 0.5 |
| 30 | 2.82 | 13.6 | 0.192 | 0.1248 | 0.3 |
| 31 | 2.87 | 13.5 | 0.172 | 0.1341 | 0.2 |
| 32 | 2.91 | 13.5 | 0.231 | 0.1361 | 0.4 |
| 33 | 2.96 | 13.5 | 0.194 | 0.1299 | 0.3 |
| 34 | 3.01 | 13.5 | 0.205 | 0.1286 | 0.3 |
| 35 | 3.06 | 13.5 | 0.216 | 0.1325 | 0.3 |
| 36 | 3.13 | 13.5 | 0.222 | 0.1263 | 0.4 |
| 37 | 3.19 | 13.5 | 0.227 | 0.1336 | 0.3 |
| 38 | 3.25 | 13.5 | 0.274 | 0.1227 | 0.5 |
| 39 | 3.31 | 13.5 | 0.241 | 0.1383 | 0.4 |
| 40 | 3.36 | 13.5 | 0.212 | 0.1399 | 0.3 |
| 41 | 3.42 | 13.4 | 0.244 | 0.1257 | 0.4 |
| 42 | 3.47 | 13.4 | 0.190 | 0.1288 | 0.3 |
| 43 | 3.54 | 13.4 | 0.253 | 0.1498 | 0.4 |
| 44 | 3.60 | 13.4 | 0.235 | 0.1419 | 0.4 |
| 45 | 3.65 | 13.4 | 0.275 | 0.1350 | 0.5 |
| 46 | 3.71 | 13.4 | 0.260 | 0.1386 | 0.4 |
| 47 | 3.77 | 13.4 | 0.266 | 0.1500 | 0.4 |
| 48 | 3.83 | 13.4 | 0.236 | 0.1493 | 0.3 |
| 49 | 3.88 | 13.3 | 0.256 | 0.1416 | 0.4 |
| 50 | 3.94 | 13.3 | 0.221 | 0.1635 | 0.2 |
| 51 | 3.99 | 13.3 | 0.201 | 0.1552 | 0.2 |
| 52 | 4.04 | 13.3 | 0.258 | 0.1648 | 0.3 |
| 53 | 4.11 | 13.3 | 0.287 | 0.1894 | 0.4 |
| 54 | 4.17 | 13.3 | 0.257 | 0.2070 | 0.3 |
| 55 | 4.23 | 13.3 | 0.274 | 0.2336 | 0.3 |
| 56 | 4.30 | 13.3 | 0.220 | 0.2509 | 0.2 |
| 57 | 4.35 | 13.2 | 0.233 | 0.2769 | 0.2 |
| 58 | 4.43 | 13.2 | 0.236 | 0.2097 | 0.2 |
| 59 | 4.51 | 13.2 | 0.229 | 0.2359 | 0.2 |
| 60 | 4.63 | 13.2 | 0.248 | 0.2113 | 0.3 |
| 61 | 4.70 | 13.2 | 0.324 | 0.2358 | 0.4 |
| 62 | 4.77 | 13.1 | 0.307 | 0.2588 | 0.3 |
| 63 | 4.89 | 13.1 | 0.266 | 0.2435 | 0.2 |
| 64 | 5.00 | 13.1 | 0.322 | 0.2056 | 0.4 |
| 65 | 5.15 | 13.0 | 0.273 | 0.2064 | 0.3 |
| 66 | 5.23 | 13.0 | 0.265 | 0.2215 | 0.3 |
| 67 | 5.35 | 13.0 | 0.269 | 0.2478 | 0.2 |
| 68 | 5.46 | 12.9 | 0.349 | 0.3215 | 0.4 |
| 69 | 5.57 | 12.9 | 0.514 | 0.2594 | 1.0 |
| 70 | 5.66 | 12.9 | 0.311 | 0.2945 | 0.3 |
| 71 | 5.73 | 12.9 | 0.341 | 0.2982 | 0.4 |
| 72 | 5.81 | 12.8 | 0.225 | 0.3303 | 0.1 |
| 73 | 5.87 | 12.8 | 0.190 | 0.3260 | 0.1 |
| 74 | 5.99 | 12.8 | 0.428 | 0.3021 | 0.6 |
| 75 | 6.05 | 12.8 | 0.398 | 0.3031 | 0.5 |
| 76 | 6.15 | 12.7 | 0.428 | 0.3133 | 0.6 |
| 77 | 6.22 | 12.7 | 0.390 | 0.3447 | 0.4 |
| 78 | 6.30 | 12.7 | 0.323 | 0.3044 | 0.4 |
| 79 | 6.36 | 12.7 | 0.325 | 0.3025 | 0.3 |
| 80 | 6.47 | 12.6 | 0.364 | 0.2990 | 0.4 |
| 81 | 6.56 | 12.6 | 0.362 | 0.2575 | 0.4 |
| 82 | 6.69 | 12.5 | 0.339 | 0.3545 | 0.3 |
| 83 | 6.82 | 12.5 | 0.229 | 0.3690 | 0.1 |
| 84 | 6.99 | 12.4 | 0.271 | 0.3900 | 0.2 |
| 85 | 7.10 | 12.4 | 0.290 | 0.3472 | 0.2 |
| 86 | 7.27 | 12.3 | 0.475 | 0.3740 | 0.6 |
| 87 | 7.52 | 12.2 | 0.270 | 0.3778 | 0.2 |
| 88 | 7.72 | 12.2 | 0.330 | 0.4676 | 0.2 |
| 89 | 7.85 | 12.1 | 0.210 | 0.4047 | 0.1 |
| 90 | 7.94 | 12.1 | 0.199 | 0.4387 | 0.1 |
| 91 | 8.10 | 12.0 | 0.259 | 0.4503 | 0.1 |
| 92 | 8.18 | 12.0 | 0.232 | 0.4262 | 0.1 |
| 93 | 8.27 | 11.9 | 0.270 | 0.4397 | 0.1 |
| 94 | 8.35 | 11.9 | 0.217 | 0.4253 | 0.1 |
| 95 | 8.44 | 11.9 | 0.337 | 0.5077 | 0.2 |
| 96 | 8.50 | 11.8 | 0.262 | 0.5389 | 0.1 |
| 97 | 8.58 | 11.8 | 0.225 | 0.6260 | 0.1 |
| 98 | 8.65 | 11.8 | 0.247 | 0.5978 | 0.1 |
| 99 | 8.72 | 11.8 | 0.177 | 0.5005 | 0.0 |
| 100 | 8.79 | 11.7 | 0.153 | 0.4193 | 0.0 |
| 101 | 8.90 | 11.7 | 0.252 | 0.3620 | 0.1 |
| 102 | 8.99 | 11.6 | 0.238 | 0.3894 | 0.1 |
| 103 | 9.07 | 11.6 | 0.271 | 0.4052 | 0.1 |
| 104 | 9.21 | 11.5 | 0.273 | 0.2980 | 0.2 |
| 105 | 9.31 | 11.5 | 0.146 | 0.2396 | 0.1 |
| 106 | 9.49 | 11.4 | 0.411 | 0.2730 | 0.6 |
| 107 | 9.64 | 11.3 | 0.451 | 0.2777 | 0.6 |
| 108 | 9.74 | 11.3 | 0.434 | 0.2542 | 0.7 |
| 109 | 9.85 | 11.3 | 0.416 | 0.3100 | 0.6 |
| 110 | 10.08 | 11.1 | 0.145 | 0.2794 | 0.1 |
| 111 | 10.16 | 11.1 | 0.203 | 0.2782 | 0.1 |
| 112 | 10.37 | 11.0 | 0.412 | 0.3444 | 0.9 |
| 113 | 10.55 | 10.9 | 0.444 | 0.2898 | 0.7 |
| 114 | 10.70 | 10.9 | 0.197 | 0.3733 | 0.1 |
| 115 | 10.80 | 10.8 | 0.177 | 0.2509 | 0.1 |
| 116 | 11.00 | 10.7 | 0.527 | 0.2076 | 1.4 |
| 117 | 11.16 | 10.6 | 0.212 | 0.3687 | 0.2 |
| 118 | 11.28 | 10.6 | 0.406 | 0.2584 | 1.0 |
| 119 | 11.55 | 10.5 | 0.446 | 0.1863 | 0.7 |
| 120 | 13.40 | 9.5 | 0.111 | 1.3300 | 0.0 |

The heat capacity comes to 1.53 MJ/(m³ K), and the last column to 0.151 W/(m K). The mean mode moves at 0.30 km/s and has a width of 0.23 THz, against a mean spacing between branches of 13.45/120 = 0.11 THz. Weighted by the particle conductivity, the median speed is 1.03 km/s, the median lifetime 4.2 ps and the median mean free path 4.6 nm.

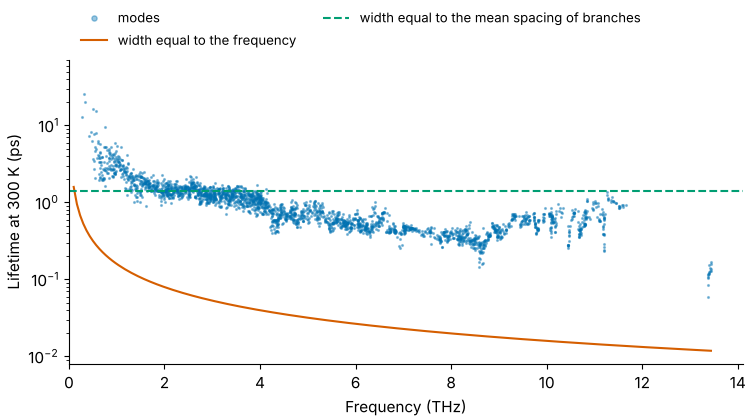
The lifetimes at 300 K of 2,500 modes of F1, picked at random from the mesh's distinct wave vectors. Modes below the dashed line overlap their neighbours, as do some above it where branches crowd. Below the solid line a mode would hardly oscillate, and none of those drawn lies there.

#### The conductivity

Conductivities are in W/(m K). x, y and z are the Cartesian axes in which the conventional cell's unit vectors are a = (1.000, 0.000, 0.000), b = (−0.249, 0.968, 0.000), c = (−0.068, −0.280, 0.958).

| T (K) | xx | yy | zz | yz | xz | xy | Mean as particles | Mean between branches | Mean in total | Width ÷ frequency, capped at 100%, mean by heat capacity |
| --- | --- | --- | --- | --- | --- | --- | --- | --- | --- | --- |
| 50 | 1.016 | 1.319 | 0.615 | 0.049 | −0.066 | −0.042 | 0.940 | 0.043 | 0.984 | 0.7% |
| 100 | 0.556 | 0.742 | 0.408 | 0.016 | −0.040 | −0.049 | 0.441 | 0.128 | 0.569 | 1.5% |
| 150 | 0.452 | 0.615 | 0.373 | 0.006 | −0.036 | −0.053 | 0.294 | 0.186 | 0.480 | 2.2% |
| 200 | 0.407 | 0.563 | 0.363 | 0.003 | −0.034 | −0.056 | 0.223 | 0.222 | 0.445 | 3.0% |
| 300 | 0.365 | 0.517 | 0.358 | 0.001 | −0.033 | −0.057 | 0.151 | 0.263 | 0.413 | 4.5% |
| 400 | 0.345 | 0.495 | 0.358 | 0.001 | −0.031 | −0.057 | 0.114 | 0.286 | 0.399 | 6.0% |
| 500 | 0.333 | 0.482 | 0.360 | 0.002 | −0.031 | −0.056 | 0.091 | 0.300 | 0.392 | 7.5% |
| 600 | 0.327 | 0.473 | 0.361 | 0.003 | −0.030 | −0.055 | 0.076 | 0.311 | 0.387 | 9.0% |
| 750 | 0.322 | 0.465 | 0.364 | 0.005 | −0.029 | −0.054 | 0.061 | 0.322 | 0.384 | 11.2% |
| 900 | 0.320 | 0.459 | 0.367 | 0.007 | −0.028 | −0.052 | 0.051 | 0.331 | 0.382 | 13.4% |

At 300 K the principal values are 0.321, 0.383 and 0.537, and the terms between branches give 64% of the mean. From 300 to 600 K the mean goes as T to the power −0.09, where particles with a classical heat capacity would give −1. The value at 50 K hangs on few modes, and is the least sure.

With the heat capacity C, the mean conductivity gives the diffusivity κ/C, which sets how fast a change of temperature spreads, and the effusivity √(κC), which sets how much heat a surface takes up.

| T (K) | κ (W/(m K)) | C (MJ/(m³ K)) | Diffusivity (mm²/s) | Effusivity (W √s/(m² K)) |
| --- | --- | --- | --- | --- |
| 100 | 0.569 | 1.01 | 0.565 | 760 |
| 300 | 0.413 | 1.53 | 0.270 | 800 |
| 600 | 0.387 | 1.62 | 0.239 | 790 |

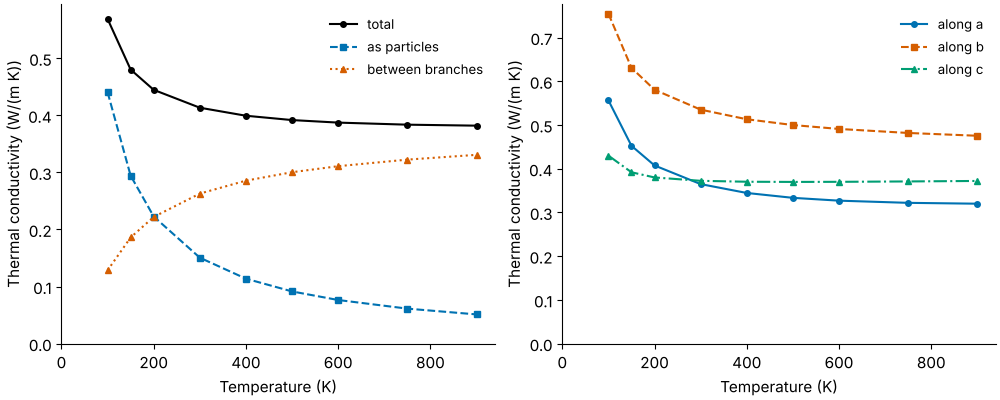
The lattice's thermal conductivity of F1, from the first run (on a mesh, with Lorentzian lines), as the mean over directions with its two parts (left), and in total along the conventional cell's axes (right).

#### Which phonons carry it

| Frequency (THz) | Particle conductivity at 300 K (mW/(m K)) |
| --- | --- |
| 0.00 to 0.67 | 63.3 |
| 0.67 to 1.35 | 40.6 |
| 1.35 to 2.02 | 11.2 |
| 2.02 to 2.69 | 5.1 |
| 2.69 to 3.36 | 4.4 |
| 3.36 to 4.04 | 4.1 |
| 4.04 to 4.71 | 2.5 |
| 4.71 to 5.38 | 1.9 |
| 5.38 to 6.05 | 3.1 |
| 6.05 to 6.73 | 3.0 |
| 6.73 to 7.40 | 1.2 |
| 7.40 to 8.07 | 0.6 |
| 8.07 to 8.74 | 1.0 |
| 8.74 to 9.42 | 0.7 |
| 9.42 to 10.09 | 2.5 |
| 10.09 to 10.76 | 1.8 |
| 10.76 to 11.43 | 2.8 |
| 11.43 to 12.11 | 0.7 |
| 12.11 to 12.78 | 0.0 |
| 12.78 to 13.45 | 0.0 |

| Mean free path up to (nm) | Share of the particle conductivity |
| --- | --- |
| 0.12 | 1.2% |
| 0.24 | 5.5% |
| 0.48 | 16.0% |
| 0.96 | 27.3% |
| 1.9 | 38.1% |
| 3.9 | 47.6% |
| 7.7 | 60.7% |
| 15 | 73.5% |
| 31 | 87.4% |

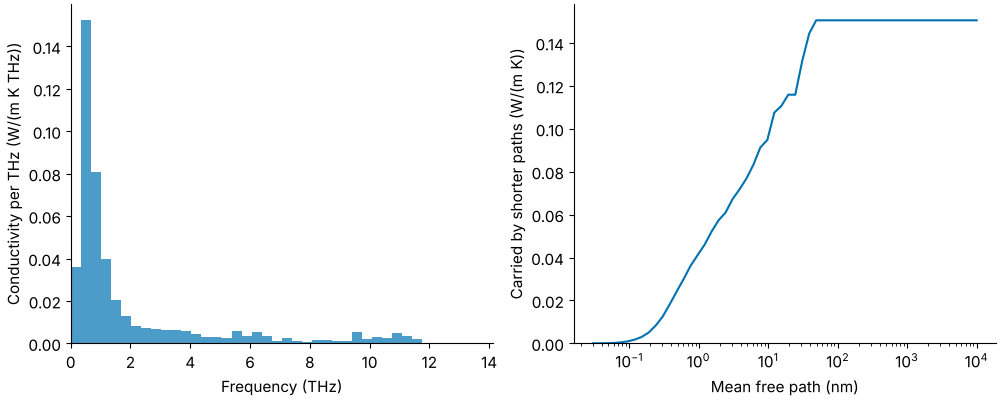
Which phonons of F1 carry the particle part of the conductivity at 300 K, by frequency (left) and accumulated over mean free path (right). Half of it comes from under 0.8 THz, and half from paths shorter than 4.6 nm.

Walls a distance L apart add a rate of about v/L to each mode. This is the mean conductivity with them, taking the terms between branches as unchanged, beside that of an isotopically pure crystal.

| T (K) | Large crystal | L = 10 nm | L = 30 nm | L = 100 nm | L = 1,000 nm | No isotopes |
| --- | --- | --- | --- | --- | --- | --- |
| 100 | 0.569 | 0.310 | 0.388 | 0.468 | 0.552 | 0.576 |
| 300 | 0.413 | 0.360 | 0.383 | 0.400 | 0.412 | 0.415 |
| 600 | 0.387 | 0.368 | 0.378 | 0.384 | 0.387 | 0.388 |

#### Convergence

At 300 K, as means over directions in W/(m K):

| Run | Wave vectors | Range of the constants (Å) | As particles | Between branches | Total |
| --- | --- | --- | --- | --- | --- |
| Main | 105 | 6.51 | 0.151 | 0.263 | 0.413 |
| Coarser mesh | 40 | 6.51 | 0.108 | 0.264 | 0.372 |
| Coarser mesh and shorter range | 40 | 5.34 | 0.096 | 0.269 | 0.365 |

The runs' differences give an error bar on the mean at 300 K. Where the finer mesh gives more, what a mesh misses is taken to go as its spacing.

| Source | Arithmetic | Change (W/(m K)) |
| --- | --- | --- |
| Mesh, carried on to an endless one | (0.413 − 0.372)/(∛(105/40) − 1) | 0.108 |
| Range of the constants | 0.365 − 0.372 | −0.007 |

The root of the sum of their squares is 0.108 W/(m K).

A finite mesh misses the longest sound waves, and relaxation times treat collisions that keep the crystal momentum as if they resisted the flow. Both tend to make the value too low, and leaving out four-phonon scattering and defects makes it too high.

### The polymorph's values

At 300 K the mean is 0.41 ± 0.11 W/(m K). That bar is the mean's alone, and covers the mesh and the range of the third-order constants, but those constants weren't tested against DFT for F1. It doesn't cover the harmonic supercell's size, four-phonon scattering, the shift of frequencies with temperature or defects, which may matter more.

At 300 K F1 conducts 0.365, 0.535 and 0.372 W/(m K) along its conventional axes a, b and c. Half of its particle part comes from mean free paths under 4.6 nm, and grains of 30 nm would bring the mean down to 0.383 W/(m K).

The potential has no spins, so magnetic order, its heat capacity and its coupling to the lattice are left out. In F1 48% of the rms force at 600 K isn't harmonic, so its values at that temperature and above are rough. No separate long-range electric term is added to the phonons, so the splitting of longitudinal from transverse optical modes is missing at Γ and rough near it. The values are for a perfect crystal, and assume that the phase survives at each temperature.



## Inelastic neutron scattering of polymorph F1

The phonons here are calculated in the learned interatomic potential that was used for the structure search.

A neutron that creates a phonon loses that phonon's energy, so the scattering at each momentum transfer Q maps the spectrum. For one mode of angular frequency ω and eigenvector e, the strength is |Σ b·exp(−Q·U·Q/2)·(Q·e)/√m|²·(n + 1)·ħ/(2ω). Σ runs over the primitive cell's N atoms, b is the natural element's coherent scattering length in pymatgen's table, U the atom's mean square displacement, m its mass and n the mode's occupation. The dynamical matrix is taken at Q with the atoms' positions in its phases, so e already holds the phase factor through which the atoms interfere. S(Q, E) is the sum of the strengths in an energy bin, averaged over the directions of Q, and divided by N and by the bin's width. Modes under 0.1 THz are left out.

Polymorph F1's values are those of ordering F1-1 (P1, 40 atoms) alone. It stands for 100% of the weight at 300 K, which is its own and that of any other orderings that weren't calculated and are assigned to it. It is periodic, so disorder among the sites isn't included.

### Polymorph F1

The phonons are the learned potential's, from a supercell of 1680 atoms. In each of 40 shells of Q, 0.25 1/Å thick, 100 vectors were drawn at random. The table gives S(Q, E) in thousandths of fm² per meV and atom, averaged over ranges of Q in 1/Å. Empty rows are skipped. Below the optical modes the scattering comes from few of the vectors, and is the least sure. Warming fills the low modes, but its thermal factor also weakens every one-phonon line, so the warm spectrum can lie under the cold one at high energies.

| Energy (meV) | 20 K, Q 0 to 2 | 20 K, Q 2 to 4 | 20 K, Q 4 to 6 | 20 K, Q 6 to 8 | 20 K, Q 8 to 10 | 300 K, Q 2 to 10 |
| --- | --- | --- | --- | --- | --- | --- |
| 0.0 to 1.4 | 2.2 | 28.8 | 62.8 | 86.8 | 186.2 | 405.7 |
| 1.4 to 2.9 | 15.5 | 170.5 | 378.4 | 649.3 | 989.6 | 1395.5 |
| 2.9 to 4.3 | 20.3 | 226.3 | 517.3 | 905.0 | 1250.0 | 1356.4 |
| 4.3 to 5.8 | 15.3 | 144.4 | 334.6 | 568.6 | 819.6 | 712.4 |
| 5.8 to 7.2 | 13.2 | 129.1 | 304.9 | 531.6 | 764.8 | 570.5 |
| 7.2 to 8.7 | 12.2 | 127.0 | 295.0 | 535.3 | 774.7 | 504.4 |
| 8.7 to 10.1 | 9.1 | 94.9 | 220.9 | 380.0 | 558.1 | 335.6 |
| 10.1 to 11.6 | 11.3 | 112.9 | 262.4 | 465.7 | 652.7 | 351.5 |
| 11.6 to 13.0 | 12.7 | 107.1 | 257.2 | 451.3 | 654.4 | 310.1 |
| 13.0 to 14.5 | 11.0 | 86.7 | 214.0 | 360.7 | 528.2 | 239.1 |
| 14.5 to 15.9 | 9.6 | 75.6 | 185.0 | 327.4 | 471.4 | 202.3 |
| 15.9 to 17.4 | 9.5 | 76.1 | 180.2 | 320.0 | 456.7 | 180.5 |
| 17.4 to 18.8 | 8.5 | 60.9 | 144.6 | 247.5 | 373.4 | 138.0 |
| 18.8 to 20.3 | 4.5 | 38.1 | 87.7 | 156.0 | 226.8 | 83.5 |
| 20.3 to 21.7 | 3.6 | 29.6 | 68.4 | 123.2 | 183.7 | 68.0 |
| 21.7 to 23.1 | 3.9 | 28.1 | 72.6 | 133.2 | 200.1 | 73.4 |
| 23.1 to 24.6 | 6.4 | 43.4 | 106.5 | 197.3 | 276.4 | 100.5 |
| 24.6 to 26.0 | 5.4 | 33.6 | 89.5 | 155.8 | 231.7 | 81.3 |
| 26.0 to 27.5 | 4.4 | 29.1 | 74.1 | 130.0 | 179.6 | 64.9 |
| 27.5 to 28.9 | 3.2 | 16.5 | 45.1 | 82.9 | 119.6 | 39.1 |
| 28.9 to 30.4 | 2.9 | 17.1 | 43.8 | 77.7 | 110.6 | 33.9 |
| 30.4 to 31.8 | 1.8 | 9.8 | 27.0 | 44.6 | 67.0 | 18.6 |
| 31.8 to 33.3 | 3.2 | 17.3 | 50.7 | 88.7 | 123.0 | 40.5 |
| 33.3 to 34.7 | 4.5 | 21.4 | 61.9 | 108.2 | 152.4 | 45.2 |
| 34.7 to 36.2 | 5.5 | 27.1 | 75.0 | 133.5 | 193.8 | 57.9 |
| 36.2 to 37.6 | 4.6 | 20.5 | 57.5 | 96.6 | 142.2 | 41.6 |
| 37.6 to 39.1 | 2.4 | 11.1 | 30.0 | 53.1 | 74.9 | 21.8 |
| 39.1 to 40.5 | 2.8 | 11.8 | 35.3 | 61.7 | 81.2 | 23.0 |
| 40.5 to 42.0 | 2.0 | 8.6 | 24.0 | 40.6 | 61.1 | 15.3 |
| 42.0 to 43.4 | 1.7 | 7.2 | 20.6 | 36.9 | 49.5 | 11.8 |
| 43.4 to 44.8 | 2.0 | 7.8 | 23.4 | 38.9 | 55.5 | 14.4 |
| 44.8 to 46.3 | 1.3 | 4.7 | 15.1 | 25.2 | 34.0 | 9.7 |
| 46.3 to 47.7 | 0.8 | 2.6 | 8.9 | 15.9 | 22.1 | 6.1 |
| 47.7 to 49.2 | 0.2 | 0.6 | 2.1 | 3.3 | 4.4 | 1.4 |
| 55.0 to 56.4 | 0.8 | 3.4 | 10.1 | 16.6 | 20.8 | 3.8 |

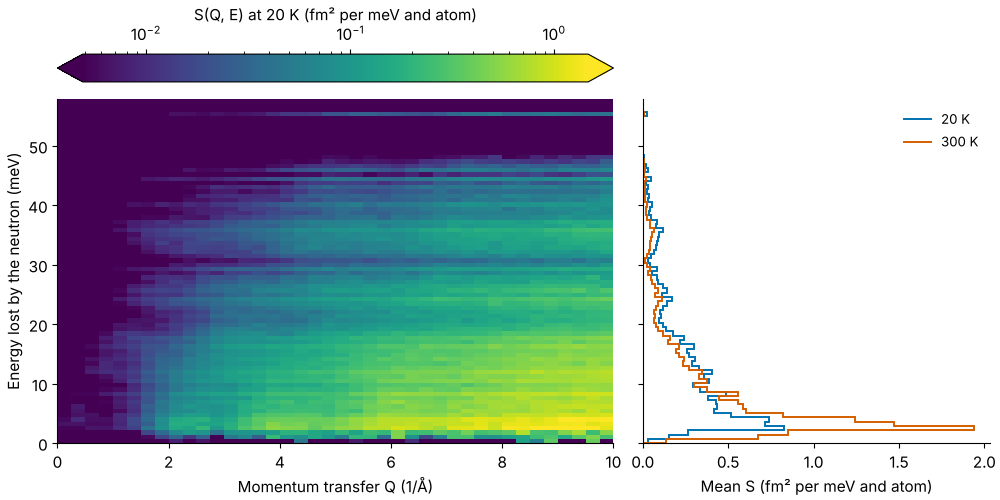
The coherent one-phonon scattering by a powder of F1 at 20 K (left, on a logarithmic scale), and its mean over Q from 2 to 10 1/Å at two temperatures (right). The speckle comes from sampling 100 vectors in each shell of Q.

These are the peaks of the mean spectrum at 20 K. A peak is a bin, 0.72 meV wide, that stands over three combined standard errors above the dip between it and any higher one. The search starts after the first bin that lies wholly above 0.1 THz, and at most the ten highest are listed.

| Energy (meV) | THz | S (fm² per meV and atom) | Standard error of S over ten batches of directions |
| --- | --- | --- | --- |
| 2.5 | 0.61 | 0.8291 | ±0.0162 |
| 8.3 | 2.01 | 0.4853 | ±0.0057 |
| 10.5 | 2.54 | 0.3903 | ±0.0052 |
| 11.9 | 2.89 | 0.4081 | ±0.0078 |
| 14.1 | 3.41 | 0.3081 | ±0.0037 |
| 16.3 | 3.94 | 0.2980 | ±0.0034 |
| 17.7 | 4.29 | 0.2392 | ±0.0026 |
| 24.2 | 5.86 | 0.1721 | ±0.0017 |
| 25.7 | 6.21 | 0.1414 | ±0.0016 |
| 35.8 | 8.66 | 0.1184 | ±0.0020 |

### Limits

As a test, six supercells were drawn from the harmonic phonons' own distribution of displacements, with zero-point motion. This is the rms force that the harmonic constants miss in them, as a share of the whole, at the first of 100, 300 and 600 K where it passes 40%. The test's supercell is smaller than the phonons', and has harmonic constants of its own. A large share need not shift an element's mean frequency much.

| T (K) | All atoms of F1 | Cl | Co | Ga |
| --- | --- | --- | --- | --- |
| 600 | 48% | 53% | 45% | 42% |

The bars cover the sampling alone. Incoherent scattering, absorption, scattering by several phonons and the modes' widths are left out, as is which Q and E an instrument can reach. In F1 48% of the rms force at 600 K isn't harmonic, so its values at that temperature and above are rough. No separate long-range electric term is added to the phonons, so the splitting of longitudinal from transverse optical modes is missing at Γ and rough near it. The potential has no spins, and magnetic scattering is left out.

## Powder patterns and thermal motion of polymorph F1

DFT here is VASP in r²SCAN+rVV10.

The phonons here are calculated in the learned interatomic potential that was used for the structure search.

A powder pattern is how a laboratory would recognise the phase. The lines' places follow from the cell by Bragg's law, λ = 2d sin θ, and their strengths from the structure factor F = Σ f·exp(−2π² g·U·g)·exp(2πi g·r), summed over the atoms. Here g is the reciprocal vector of length 1/d, r an atom's place, U its tensor of mean square displacements, and f its scattering strength. For X-rays f starts at the atomic number and falls with sin θ/λ, and for neutrons it's a fixed length, which doesn't grow with the atomic number. Both come from standard tables for neutral, natural atoms. The wavelength is set to λ = 1.5406 Å (copper Kα₁) throughout.

Polymorph F1's values are those of ordering F1-1 (P1, 40 atoms) alone. It stands for 100% of the weight at 300 K, which is its own and that of any other orderings that weren't calculated and are assigned to it. It is periodic, so disorder among the sites isn't included.

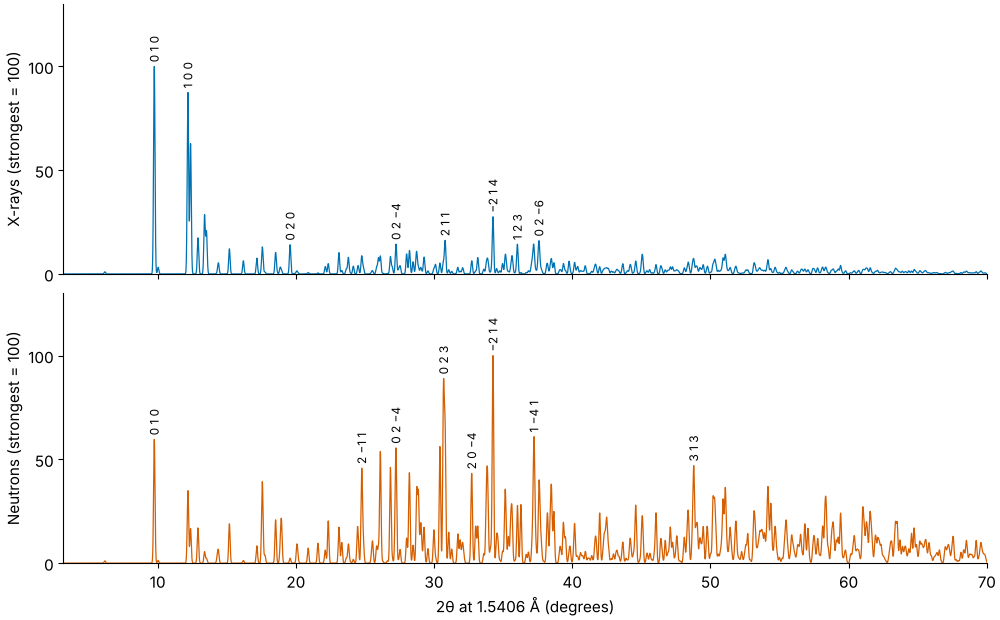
The calculated powder pattern of F1, for X-rays (top) and neutrons (bottom). Lines are given a full width of 0.12°, and some strong peaks are labelled, in the conventional cell of F1, by the reflection that adds the most at their top.

### Polymorph F1

DFT's static cell, in P1, has a = 7.514, b = 9.662 and c = 14.804 Å, with α = 104.2°, β = 94.2° and γ = 104.5°. The thermal strain comes from the learned potential's phonons in twelve strained cells. To first order it is the elastic compliance times Σ E·γ/V, where E is a mode's energy with its zero-point part, γ its Grüneisen tensor and V the volume. At 300 K that gives 0.54%, 0.52% and 0.48% along a, b and c. The cell then has a = 7.554, b = 9.713 and c = 14.875 Å, with α = 104.3°, β = 93.7° and γ = 104.3°, which is 1.8% larger in volume. The fractional coordinates are left as DFT's.

#### Thermal motion

An atom of mass m has U = Σ E·e·e*/(m·ω²), averaged over the mesh's wave vectors and summed over the branches, where E is a mode's energy with its zero-point part and e the atom's part of its eigenvector. These come from the learned potential's harmonic phonons, on a mesh of 10×8×6. A finite mesh misses a little of the longest waves' motion. At 300 K the distinct sites have the following, in Å², with B = 8π²U for the mean.

| Element and Wyckoff letter | x | y | z | Least U | Middle | Greatest | Mean U | B |
| --- | --- | --- | --- | --- | --- | --- | --- | --- |
| Cl a | 0.8509 | 0.2533 | 0.2238 | 0.0136 | 0.0196 | 0.0834 | 0.0389 | 3.07 |
| Cl a | 0.0187 | 0.7375 | 0.0876 | 0.0134 | 0.0235 | 0.0336 | 0.0235 | 1.86 |
| Cl a | 0.6486 | 0.1615 | 0.8890 | 0.0154 | 0.0348 | 0.0357 | 0.0286 | 2.26 |
| Cl a | 0.3943 | 0.9239 | 0.9878 | 0.0194 | 0.0295 | 0.0813 | 0.0434 | 3.43 |
| Cl a | 0.1610 | 0.1618 | 0.8496 | 0.0137 | 0.0217 | 0.0422 | 0.0259 | 2.04 |
| Cl a | 0.5106 | 0.5313 | 0.9238 | 0.0142 | 0.0170 | 0.0513 | 0.0275 | 2.17 |
| Cl a | 0.9242 | 0.7414 | 0.8413 | 0.0167 | 0.0298 | 0.0463 | 0.0309 | 2.44 |
| Cl a | 0.5013 | 0.7511 | 0.1490 | 0.0190 | 0.0291 | 0.0458 | 0.0313 | 2.47 |
| Cl a | 0.9861 | 0.0557 | 0.0221 | 0.0152 | 0.0277 | 0.0623 | 0.0350 | 2.77 |
| Cl a | 0.7023 | 0.4000 | 0.7450 | 0.0126 | 0.0191 | 0.0289 | 0.0202 | 1.59 |
| Cl a | 0.4602 | 0.3532 | 0.0876 | 0.0152 | 0.0187 | 0.0409 | 0.0249 | 1.97 |
| Cl a | 0.2405 | 0.5672 | 0.2869 | 0.0142 | 0.0194 | 0.0435 | 0.0257 | 2.03 |
| Cl a | 0.9779 | 0.9118 | 0.6483 | 0.0154 | 0.0175 | 0.0976 | 0.0435 | 3.43 |
| Cl a | 0.6622 | 0.7677 | 0.4557 | 0.0137 | 0.0252 | 0.0284 | 0.0224 | 1.77 |
| Cl a | 0.3395 | 0.0742 | 0.2353 | 0.0153 | 0.0829 | 0.1014 | 0.0666 | 5.26 |
| Cl a | 0.1669 | 0.8784 | 0.4326 | 0.0132 | 0.0290 | 0.0608 | 0.0344 | 2.71 |
| Cl a | 0.2357 | 0.2107 | 0.5651 | 0.0137 | 0.0268 | 0.0402 | 0.0269 | 2.12 |
| Cl a | 0.4358 | 0.3829 | 0.4058 | 0.0142 | 0.0183 | 0.0341 | 0.0222 | 1.75 |
| Cl a | 0.8592 | 0.0508 | 0.3637 | 0.0132 | 0.0198 | 0.0949 | 0.0426 | 3.37 |
| Cl a | 0.3283 | 0.8346 | 0.7488 | 0.0152 | 0.0223 | 0.0549 | 0.0308 | 2.43 |
| Cl a | 0.7584 | 0.1265 | 0.5907 | 0.0138 | 0.0249 | 0.0512 | 0.0300 | 2.37 |
| Cl a | 0.8212 | 0.6054 | 0.2700 | 0.0144 | 0.0179 | 0.0468 | 0.0263 | 2.08 |
| Cl a | 0.5162 | 0.5879 | 0.6228 | 0.0142 | 0.0161 | 0.0298 | 0.0200 | 1.58 |
| Cl a | 0.1442 | 0.4472 | 0.7531 | 0.0131 | 0.0174 | 0.0349 | 0.0218 | 1.72 |
| Co a | 0.9457 | 0.9929 | 0.5071 | 0.0123 | 0.0219 | 0.0341 | 0.0228 | 1.80 |
| Co a | 0.0016 | 0.4914 | 0.0212 | 0.0086 | 0.0101 | 0.0121 | 0.0103 | 0.81 |
| Co a | 0.1777 | 0.9398 | 0.8724 | 0.0149 | 0.0269 | 0.0330 | 0.0249 | 1.97 |
| Co a | 0.9750 | 0.5000 | 0.5107 | 0.0083 | 0.0092 | 0.0117 | 0.0097 | 0.77 |
| Ga a | 0.9765 | 0.4652 | 0.1694 | 0.0092 | 0.0205 | 0.0267 | 0.0188 | 1.48 |
| Ga a | 0.3083 | 0.8835 | 0.1224 | 0.0145 | 0.0227 | 0.0393 | 0.0255 | 2.01 |
| Ga a | 0.3075 | 0.5146 | 0.0347 | 0.0107 | 0.0225 | 0.0267 | 0.0200 | 1.58 |
| Ga a | 0.9803 | 0.2459 | 0.9640 | 0.0108 | 0.0214 | 0.0236 | 0.0186 | 1.47 |
| Ga a | 0.9653 | 0.5130 | 0.8688 | 0.0095 | 0.0199 | 0.0233 | 0.0176 | 1.39 |
| Ga a | 0.6904 | 0.4012 | 0.9908 | 0.0107 | 0.0218 | 0.0224 | 0.0183 | 1.44 |
| Ga a | 0.0939 | 0.7121 | 0.6243 | 0.0112 | 0.0179 | 0.0254 | 0.0182 | 1.43 |
| Ga a | 0.0498 | 0.6287 | 0.4033 | 0.0096 | 0.0142 | 0.0259 | 0.0166 | 1.31 |
| Ga a | 0.2411 | 0.4281 | 0.5255 | 0.0109 | 0.0167 | 0.0222 | 0.0166 | 1.31 |
| Ga a | 0.8834 | 0.3795 | 0.6214 | 0.0092 | 0.0153 | 0.0240 | 0.0162 | 1.28 |
| Ga a | 0.8861 | 0.2958 | 0.3900 | 0.0116 | 0.0150 | 0.0230 | 0.0165 | 1.30 |
| Ga a | 0.7024 | 0.5624 | 0.4993 | 0.0108 | 0.0167 | 0.0202 | 0.0159 | 1.26 |

| T (K) | Mean U of Cl | Mean U of Co | Mean U of Ga |
| --- | --- | --- | --- |
| 0 | 0.0043 | 0.0022 | 0.0024 |
| 100 | 0.0112 | 0.0062 | 0.0065 |
| 200 | 0.0210 | 0.0115 | 0.0123 |
| 300 | 0.0310 | 0.0169 | 0.0182 |
| 400 | 0.0411 | 0.0224 | 0.0242 |
| 600 | 0.0614 | 0.0335 | 0.0361 |
| 900 | 0.0919 | 0.0502 | 0.0541 |

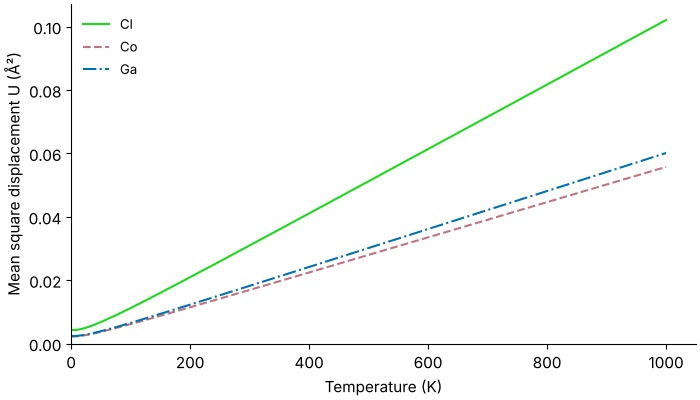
The harmonic mean square displacement along one direction in F1, averaged over directions and over each element's atoms. What remains at 0 K is zero-point motion.

#### The strongest X-ray line, worked through

For 0 1 0, d = 9.0589 Å, so 2θ = 9.76° and sin θ/λ = 0.0552 per Å. Each element's sum is over its atoms in the calculated cell of 40, and holds their phases and thermal factors.

| Element | f (electrons) | Sum, real part | Imaginary part |
| --- | --- | --- | --- |
| Cl | 16.41 | 1.084 | −0.390 |
| Co | 26.20 | −0.072 | −0.358 |
| Ga | 30.18 | −6.742 | 0.958 |

Adding f times each sum gives |F| = 188.1 electrons. The line's strength is |F|² times the number of equivalent reflections, 2, times the Lorentz and polarisation factor (1 + cos²2θ)/(sin²θ·cos θ) = 273.6. Neutrons have the same form without the factor 1 + cos²2θ.

#### Lines

From 2θ = 3.1° to 70°, 645 distinct reflections reach 1% of the strongest for X-rays or for neutrons. These are the 150 strongest. Reflections that overlap are listed apart.

| h k l | d (Å) | 2θ (°) | Equivalents | X-ray F (electrons) | X-ray strength (strongest = 100) | Neutron F (fm) | Neutron strength (strongest = 100) |
| --- | --- | --- | --- | --- | --- | --- | --- |
| 0 1 0 | 9.0589 | 9.76 | 2 | 188.1 | 100.0 | 39.0 | 62.4 |
| 1 0 0 | 7.2552 | 12.19 | 2 | 220.2 | 87.4 | 37.2 | 36.5 |
| 0 0 2 | 7.1438 | 12.38 | 2 | 189.4 | 62.7 | 26.1 | 17.4 |
| 1 0 −1 | 6.8468 | 12.92 | 2 | 99.4 | 15.8 | 23.6 | 13.1 |
| 1 −1 0 | 6.6060 | 13.39 | 2 | 137.3 | 28.1 | 16.2 | 5.8 |
| 0 1 −2 | 6.5379 | 13.53 | 2 | 117.6 | 20.2 | 10.6 | 2.4 |
| −1 1 1 | 5.8280 | 15.19 | 2 | 102.5 | 12.1 | 34.1 | 19.8 |
| 1 1 −1 | 5.1576 | 17.18 | 2 | 92.0 | 7.6 | 25.5 | 8.7 |
| 1 −1 2 | 5.0472 | 17.56 | 2 | 97.7 | 8.2 | 46.5 | 27.7 |
| 1 1 0 | 5.0347 | 17.60 | 2 | 84.5 | 6.1 | 36.7 | 17.2 |
| 0 1 −3 | 4.7839 | 18.53 | 2 | 103.9 | 8.3 | 33.1 | 12.6 |
| 1 0 2 | 4.7824 | 18.54 | 2 | 48.9 | 1.8 | 28.2 | 9.2 |
| 1 1 −2 | 4.6865 | 18.92 | 2 | 29.1 | 0.6 | 30.5 | 10.3 |
| −1 1 2 | 4.6745 | 18.97 | 2 | 38.5 | 1.1 | 35.3 | 13.7 |
| 0 2 0 | 4.5295 | 19.58 | 2 | 143.5 | 14.1 | 15.5 | 2.5 |
| 1 −2 0 | 4.4192 | 20.08 | 2 | 16.6 | 0.2 | 28.4 | 8.0 |
| 1 −2 2 | 4.1114 | 21.60 | 2 | 29.8 | 0.5 | 34.2 | 10.0 |
| 1 1 −3 | 3.9757 | 22.34 | 2 | 97.7 | 5.0 | 51.5 | 21.3 |
| 0 2 −3 | 3.8440 | 23.12 | 2 | 145.5 | 10.3 | 49.1 | 18.1 |
| 0 1 3 | 3.8110 | 23.32 | 2 | 59.3 | 1.7 | 37.5 | 10.4 |
| 2 −1 0 | 3.7361 | 23.80 | 2 | 126.4 | 7.3 | 33.3 | 7.9 |
| −2 1 1 | 3.6369 | 24.46 | 2 | 42.4 | 0.8 | 44.7 | 13.4 |
| 2 −1 1 | 3.5927 | 24.76 | 2 | 138.6 | 8.1 | 80.4 | 42.5 |
| 1 −2 3 | 3.5844 | 24.82 | 2 | 47.6 | 0.9 | 36.0 | 8.5 |
| −1 2 2 | 3.4828 | 25.56 | 2 | 56.7 | 1.3 | 39.5 | 9.7 |
| 1 2 0 | 3.4447 | 25.84 | 2 | 92.2 | 3.3 | 37.2 | 8.4 |
| 2 0 1 | 3.4096 | 26.11 | 2 | 150.6 | 8.5 | 97.2 | 56.0 |
| 1 1 −4 | 3.3186 | 26.84 | 2 | 153.1 | 8.3 | 92.5 | 48.2 |
| 2 −1 2 | 3.2772 | 27.19 | 2 | 19.2 | 0.1 | 40.8 | 9.1 |
| 2 −2 1 | 3.2738 | 27.22 | 2 | 105.9 | 3.9 | 56.6 | 17.6 |
| 0 2 −4 | 3.2689 | 27.26 | 2 | 181.7 | 11.3 | 84.7 | 39.2 |
| 1 −3 1 | 3.1822 | 28.02 | 2 | 172.5 | 9.6 | 49.1 | 12.5 |
| 1 2 1 | 3.1603 | 28.22 | 2 | 144.2 | 6.6 | 79.1 | 32.1 |
| 2 1 −1 | 3.1577 | 28.24 | 2 | 119.4 | 4.5 | 44.8 | 10.3 |
| 0 3 −1 | 3.1313 | 28.48 | 2 | 137.0 | 5.9 | 42.3 | 9.0 |
| 1 1 3 | 3.1037 | 28.74 | 2 | 148.7 | 6.8 | 75.6 | 28.3 |
| 2 0 −3 | 3.0906 | 28.86 | 2 | 54.3 | 0.9 | 54.3 | 14.5 |
| 2 1 0 | 3.0903 | 28.87 | 2 | 44.8 | 0.6 | 45.6 | 10.2 |
| 2 −2 2 | 3.0898 | 28.87 | 2 | 68.4 | 1.4 | 44.5 | 9.7 |
| 2 0 2 | 3.0737 | 29.03 | 2 | 88.4 | 2.3 | 52.8 | 13.5 |
| 1 −2 4 | 3.0671 | 29.09 | 2 | 62.8 | 1.2 | 43.0 | 8.9 |
| 1 0 4 | 3.0480 | 29.28 | 2 | 104.5 | 3.2 | 49.3 | 11.6 |
| −1 2 3 | 2.9781 | 29.98 | 2 | 74.6 | 1.6 | 49.1 | 11.0 |
| 0 3 −3 | 2.9358 | 30.42 | 2 | 139.1 | 5.2 | 115.0 | 58.8 |
| −2 2 2 | 2.9140 | 30.66 | 2 | 110.3 | 3.2 | 48.7 | 10.4 |
| 1 −3 3 | 2.9122 | 30.68 | 2 | 68.6 | 1.3 | 48.8 | 10.4 |
| 0 2 3 | 2.9113 | 30.69 | 2 | 58.7 | 0.9 | 120.2 | 63.1 |
| 2 −1 3 | 2.9045 | 30.76 | 2 | 89.1 | 2.1 | 66.1 | 19.0 |
| 2 1 1 | 2.8997 | 30.81 | 2 | 202.5 | 10.8 | 96.3 | 40.2 |
| 2 1 −3 | 2.8768 | 31.06 | 2 | 88.8 | 2.0 | 60.4 | 15.6 |
| 1 2 2 | 2.8197 | 31.71 | 2 | 109.7 | 3.0 | 44.0 | 7.9 |
| 0 3 1 | 2.8044 | 31.88 | 2 | 73.0 | 1.3 | 53.1 | 11.5 |
| 2 −3 1 | 2.7369 | 32.69 | 2 | 77.6 | 1.4 | 65.6 | 16.7 |
| 2 0 −4 | 2.7333 | 32.74 | 2 | 151.5 | 5.3 | 91.3 | 32.3 |
| 2 −3 0 | 2.7111 | 33.01 | 2 | 73.5 | 1.2 | 69.1 | 18.2 |
| 1 −1 5 | 2.6993 | 33.16 | 2 | 184.9 | 7.7 | 69.1 | 18.1 |
| 1 −3 4 | 2.6519 | 33.77 | 2 | 135.6 | 4.0 | 81.6 | 24.3 |
| 1 3 −2 | 2.6465 | 33.84 | 2 | 102.0 | 2.2 | 70.3 | 18.0 |
| 2 1 2 | 2.6449 | 33.86 | 2 | 119.3 | 3.1 | 68.0 | 16.8 |
| 1 3 −1 | 2.6423 | 33.90 | 2 | 53.5 | 0.6 | 52.3 | 9.9 |
| −2 1 4 | 2.6147 | 34.27 | 2 | 354.7 | 26.4 | 167.6 | 100.0 |
| −2 3 1 | 2.5959 | 34.52 | 2 | 110.6 | 2.5 | 59.4 | 12.4 |
| 2 2 −1 | 2.5890 | 34.62 | 2 | 44.6 | 0.4 | 55.0 | 10.6 |
| −1 1 5 | 2.5522 | 35.13 | 2 | 63.6 | 0.8 | 57.2 | 11.1 |
| 2 −1 4 | 2.5502 | 35.16 | 2 | 181.8 | 6.5 | 73.5 | 18.3 |
| 0 1 5 | 2.5350 | 35.38 | 2 | 79.4 | 1.2 | 63.0 | 13.3 |
| 2 −2 4 | 2.5236 | 35.54 | 2 | 112.6 | 2.5 | 75.3 | 18.9 |
| 2 −3 3 | 2.5174 | 35.64 | 2 | 182.7 | 6.4 | 78.7 | 20.5 |
| 1 2 3 | 2.4906 | 36.03 | 2 | 266.9 | 13.4 | 84.4 | 23.1 |
| 0 1 −6 | 2.4740 | 36.28 | 2 | 60.7 | 0.7 | 96.1 | 29.6 |
| −2 3 2 | 2.4215 | 37.10 | 2 | 49.1 | 0.4 | 50.2 | 7.7 |
| 1 −4 1 | 2.4141 | 37.21 | 2 | 236.6 | 9.8 | 116.1 | 41.3 |
| 1 −4 2 | 2.4107 | 37.27 | 2 | 126.0 | 2.8 | 96.4 | 28.4 |
| 0 2 −6 | 2.3919 | 37.57 | 2 | 202.4 | 7.0 | 51.1 | 7.8 |
| 2 0 4 | 2.3912 | 37.58 | 2 | 99.4 | 1.7 | 71.1 | 15.2 |
| 1 1 −6 | 2.3887 | 37.63 | 2 | 153.9 | 4.0 | 63.4 | 12.0 |
| −3 2 1 | 2.3857 | 37.67 | 2 | 85.9 | 1.3 | 53.2 | 8.5 |
| 2 1 −5 | 2.3533 | 38.21 | 2 | 130.8 | 2.8 | 83.6 | 20.4 |
| 2 2 −4 | 2.3432 | 38.38 | 2 | 55.7 | 0.5 | 52.0 | 7.8 |
| 1 −4 3 | 2.3417 | 38.41 | 2 | 122.5 | 2.4 | 60.0 | 10.4 |
| 0 4 −1 | 2.3370 | 38.49 | 2 | 155.4 | 3.9 | 97.0 | 27.1 |
| 2 −3 4 | 2.3272 | 38.66 | 2 | 116.0 | 2.2 | 79.4 | 18.0 |
| 3 −1 2 | 2.3252 | 38.69 | 2 | 148.2 | 3.5 | 56.7 | 9.2 |
| −3 2 2 | 2.2876 | 39.36 | 2 | 171.3 | 4.5 | 83.8 | 19.4 |
| 1 −2 6 | 2.2784 | 39.52 | 2 | 93.3 | 1.3 | 62.0 | 10.5 |
| 2 −1 5 | 2.2428 | 40.17 | 2 | 191.3 | 5.4 | 84.2 | 18.9 |
| −3 2 3 | 2.1503 | 41.98 | 2 | 76.1 | 0.8 | 57.3 | 8.1 |
| 3 1 −3 | 2.1497 | 42.00 | 2 | 109.5 | 1.6 | 73.3 | 13.2 |
| 2 3 −2 | 2.1347 | 42.30 | 2 | 111.9 | 1.6 | 69.0 | 11.6 |
| 2 1 4 | 2.1302 | 42.40 | 2 | 108.1 | 1.5 | 67.6 | 11.1 |
| −2 4 1 | 2.1255 | 42.50 | 2 | 115.0 | 1.7 | 78.7 | 14.9 |
| 1 4 −3 | 2.0711 | 43.67 | 2 | 187.4 | 4.3 | 63.2 | 9.2 |
| −2 1 6 | 2.0312 | 44.57 | 2 | 157.8 | 2.9 | 83.9 | 15.6 |
| 1 3 3 | 2.0286 | 44.63 | 2 | 139.7 | 2.3 | 67.1 | 10.0 |
| 1 4 0 | 2.0119 | 45.02 | 2 | 198.4 | 4.5 | 73.5 | 11.8 |
| −2 4 2 | 2.0093 | 45.08 | 2 | 221.7 | 5.6 | 81.4 | 14.4 |
| 2 3 1 | 1.9692 | 46.05 | 2 | 167.2 | 3.0 | 92.6 | 18.0 |
| 3 2 −1 | 1.9682 | 46.08 | 2 | 119.2 | 1.5 | 60.6 | 7.7 |
| 0 4 −6 | 1.9220 | 47.25 | 2 | 167.8 | 2.9 | 63.6 | 8.1 |
| −1 1 7 | 1.9092 | 47.59 | 2 | 103.4 | 1.1 | 63.5 | 8.0 |
| 3 0 4 | 1.8894 | 48.12 | 2 | 153.0 | 2.3 | 66.4 | 8.6 |
| 1 −5 0 | 1.8821 | 48.32 | 2 | 136.8 | 1.8 | 71.3 | 9.8 |
| 4 −1 0 | 1.8795 | 48.39 | 2 | 182.1 | 3.2 | 85.3 | 14.0 |
| 4 −2 0 | 1.8681 | 48.71 | 2 | 197.0 | 3.7 | 81.3 | 12.6 |
| 1 3 −7 | 1.8650 | 48.79 | 2 | 165.4 | 2.6 | 97.5 | 18.1 |
| 3 1 3 | 1.8643 | 48.81 | 2 | 180.5 | 3.1 | 109.8 | 22.9 |
| 3 −2 5 | 1.8597 | 48.94 | 2 | 145.1 | 2.0 | 78.4 | 11.6 |
| 0 2 −8 | 1.8406 | 49.48 | 2 | 183.0 | 3.1 | 78.3 | 11.4 |
| 2 −5 0 | 1.8320 | 49.73 | 2 | 114.0 | 1.2 | 74.2 | 10.1 |
| 4 0 −2 | 1.8166 | 50.18 | 2 | 207.6 | 3.9 | 117.4 | 25.0 |
| −3 4 2 | 1.8123 | 50.31 | 2 | 212.9 | 4.0 | 87.5 | 13.8 |
| 2 −4 6 | 1.7922 | 50.91 | 2 | 270.6 | 6.3 | 124.8 | 27.6 |
| 3 1 −6 | 1.7874 | 51.06 | 2 | 181.2 | 2.8 | 84.6 | 12.6 |
| 0 0 8 | 1.7859 | 51.10 | 2 | 225.7 | 4.4 | 89.1 | 14.0 |
| 4 −3 1 | 1.7761 | 51.40 | 2 | 116.5 | 1.1 | 71.7 | 8.9 |
| 0 5 −5 | 1.7615 | 51.86 | 2 | 177.1 | 2.6 | 92.2 | 14.6 |
| 0 5 1 | 1.7395 | 52.57 | 2 | 144.0 | 1.7 | 68.6 | 7.9 |
| −1 2 7 | 1.7356 | 52.70 | 2 | 141.8 | 1.6 | 86.0 | 12.4 |
| 2 4 0 | 1.7223 | 53.13 | 2 | 195.9 | 3.0 | 92.9 | 14.3 |
| −3 4 3 | 1.7199 | 53.21 | 2 | 161.7 | 2.0 | 77.5 | 9.9 |
| 3 −2 6 | 1.7092 | 53.58 | 2 | 175.2 | 2.4 | 88.3 | 12.7 |
| 2 1 −8 | 1.7059 | 53.69 | 2 | 74.7 | 0.4 | 69.3 | 7.8 |
| 3 −5 2 | 1.7034 | 53.77 | 2 | 130.0 | 1.3 | 81.1 | 10.6 |
| 1 5 −1 | 1.6992 | 53.92 | 2 | 146.1 | 1.6 | 89.8 | 13.0 |
| 3 2 −6 | 1.6922 | 54.16 | 2 | 204.0 | 3.1 | 99.7 | 15.9 |
| 2 0 7 | 1.6856 | 54.38 | 2 | 93.9 | 0.7 | 81.1 | 10.4 |
| 0 1 −9 | 1.6412 | 55.98 | 2 | 112.9 | 0.9 | 71.1 | 7.7 |
| −4 4 1 | 1.6264 | 56.54 | 2 | 142.0 | 1.4 | 73.8 | 8.1 |
| −3 4 4 | 1.6192 | 56.81 | 2 | 120.1 | 1.0 | 75.5 | 8.5 |
| 2 3 4 | 1.6127 | 57.06 | 2 | 87.3 | 0.5 | 80.4 | 9.5 |
| −2 5 3 | 1.6022 | 57.47 | 2 | 137.3 | 1.2 | 73.4 | 7.8 |
| −3 5 2 | 1.5856 | 58.13 | 2 | 165.2 | 1.7 | 91.0 | 11.9 |
| −4 2 5 | 1.5818 | 58.28 | 2 | 105.6 | 0.7 | 93.3 | 12.4 |
| 1 2 7 | 1.5792 | 58.39 | 2 | 147.8 | 1.4 | 92.2 | 12.1 |
| 1 4 −8 | 1.5697 | 58.78 | 2 | 123.1 | 0.9 | 88.0 | 10.9 |
| 4 2 −3 | 1.5675 | 58.87 | 2 | 132.7 | 1.1 | 80.2 | 9.0 |
| −1 3 7 | 1.5542 | 59.42 | 2 | 211.1 | 2.7 | 103.6 | 14.9 |
| −1 5 4 | 1.5175 | 61.01 | 2 | 137.1 | 1.1 | 101.1 | 13.6 |
| −3 4 5 | 1.5169 | 61.04 | 2 | 94.6 | 0.5 | 83.4 | 9.2 |
| 0 3 7 | 1.5114 | 61.28 | 2 | 137.7 | 1.1 | 77.5 | 7.9 |
| 0 6 0 | 1.5098 | 61.35 | 2 | 75.2 | 0.3 | 82.5 | 9.0 |
| 0 4 −9 | 1.5061 | 61.52 | 2 | 89.9 | 0.5 | 85.9 | 9.7 |
| 4 −5 2 | 1.5051 | 61.57 | 2 | 171.2 | 1.7 | 84.1 | 9.3 |
| 0 1 9 | 1.4962 | 61.97 | 2 | 125.8 | 0.9 | 85.0 | 9.4 |
| 1 −4 9 | 1.4910 | 62.21 | 2 | 87.7 | 0.4 | 80.3 | 8.3 |
| 1 1 −10 | 1.4716 | 63.13 | 2 | 51.9 | 0.1 | 83.5 | 8.8 |
| 3 4 −5 | 1.4660 | 63.40 | 2 | 162.3 | 1.4 | 85.6 | 9.2 |
| 0 5 4 | 1.4635 | 63.52 | 2 | 129.1 | 0.9 | 90.1 | 10.2 |
| 5 0 −1 | 1.4633 | 63.53 | 2 | 116.9 | 0.7 | 79.7 | 8.0 |
| 4 3 −3 | 1.4309 | 65.14 | 2 | 149.5 | 1.1 | 91.3 | 10.1 |

### Limits

As a test, six supercells were drawn from the harmonic phonons' own distribution of displacements, with zero-point motion. This is the rms force that the harmonic constants miss in them, as a share of the whole, at the first of 100, 300 and 600 K where it passes 40%. The test's supercell is smaller than the phonons', and has harmonic constants of its own. A large share need not shift an element's mean frequency much.

| T (K) | All atoms of F1 | Cl | Co | Ga |
| --- | --- | --- | --- | --- |
| 600 | 48% | 53% | 45% | 42% |

Texture, absorption, anomalous scattering and diffuse scattering are left out. Each ordering is periodic, so lines that come only from its order would be weaker, broader or absent in a disordered sample. The neutron pattern is the nuclei's alone, with no magnetic lines. In F1 48% of the rms force at 600 K isn't harmonic, so its values at that temperature and above are rough. No separate long-range electric term is added to the phonons, so the splitting of longitudinal from transverse optical modes is missing at Γ and rough near it. Fluorescence from Co would raise the background at this wavelength (copper Kα₁).

DFT did not finish relaxing F1, so its peaks' angles, and their shifts in the learned potential's cell, are for a cell that isn't at DFT's minimum.

## Local structure and the atoms' vibrations of polymorph F1

The phonons here are calculated in the learned interatomic potential that was used for the structure search.

Total scattering and X-ray absorption fine structure see distances between atoms, blurred by vibration. Neighbours tend to move together, so the blur is less than their separate motions would give. For two atoms joined by the unit vector d, the mean square relative displacement is σ² = d·U₁·d + d·U₂·d − 2⟨(d·u₁)(d·u₂)⟩, where U is an atom's own mean square displacement and the last term is summed over all the phonons with their phases.

Polymorph F1's values are those of ordering F1-1 (P1, 40 atoms) alone. It stands for 100% of the weight at 300 K, which is its own and that of any other orderings that weren't calculated and are assigned to it. It is periodic, so disorder among the sites isn't included.

### Polymorph F1

The phonons are the learned potential's, from a supercell of 1680 atoms and a mesh of 10×8×6 wave vectors. Distances are those of its static structure, with no thermal expansion.

#### Near contacts

Each row is a set of contacts that symmetry makes equal, in the first shell of its two elements. Two elements are listed if their shortest distance is within 1.25 times the larger of their nearest-neighbour distances. A shell ends at the widest gap in their distances that begins within 1.35 times the shortest. σ² is in Å². The last column is the share of the two atoms' separate motion at 300 K that their moving together removes.

| Pair | Length (Å) | In the primitive cell | σ² at 20 K | σ² at 100 K | σ² at 200 K | σ² at 300 K | σ² at 450 K | σ² at 600 K | Correlation |
| --- | --- | --- | --- | --- | --- | --- | --- | --- | --- |
| Co–Cl | 2.288 | 1 | 0.0026 | 0.0028 | 0.0035 | 0.0046 | 0.0065 | 0.0084 | 91% |
| Co–Cl | 2.310 | 1 | 0.0027 | 0.0029 | 0.0038 | 0.0050 | 0.0070 | 0.0092 | 86% |
| Co–Cl | 2.332 | 1 | 0.0028 | 0.0030 | 0.0039 | 0.0052 | 0.0074 | 0.0096 | 79% |
| Co–Cl | 2.364 | 1 | 0.0031 | 0.0035 | 0.0048 | 0.0065 | 0.0093 | 0.0121 | 88% |
| Co–Cl | 2.375 | 1 | 0.0030 | 0.0034 | 0.0047 | 0.0063 | 0.0090 | 0.0118 | 86% |
| Co–Cl | 2.421 | 1 | 0.0035 | 0.0041 | 0.0061 | 0.0084 | 0.0121 | 0.0159 | 80% |
| Co–Cl | 2.423 | 1 | 0.0035 | 0.0041 | 0.0060 | 0.0083 | 0.0119 | 0.0157 | 84% |
| Co–Cl | 2.434 | 1 | 0.0039 | 0.0047 | 0.0072 | 0.0100 | 0.0145 | 0.0191 | 80% |
| Co–Cl | 2.437 | 1 | 0.0035 | 0.0041 | 0.0059 | 0.0082 | 0.0118 | 0.0155 | 79% |
| Co–Cl | 2.536 | 1 | 0.0048 | 0.0066 | 0.0107 | 0.0154 | 0.0226 | 0.0299 | 70% |
| Co–Cl | 2.551 | 1 | 0.0050 | 0.0070 | 0.0115 | 0.0165 | 0.0243 | 0.0322 | 68% |
| Co–Cl | 2.645 | 1 | 0.0068 | 0.0118 | 0.0211 | 0.0310 | 0.0459 | 0.0610 | 44% |
| Ga–Cl | 2.105 | 1 | 0.0016 | 0.0016 | 0.0018 | 0.0021 | 0.0027 | 0.0034 | 94% |
| Ga–Cl | 2.206 | 1 | 0.0020 | 0.0021 | 0.0025 | 0.0031 | 0.0041 | 0.0053 | 94% |
| Ga–Cl | 2.223 | 1 | 0.0021 | 0.0022 | 0.0026 | 0.0033 | 0.0045 | 0.0058 | 93% |
| Ga–Cl | 2.223 | 1 | 0.0022 | 0.0023 | 0.0028 | 0.0036 | 0.0049 | 0.0063 | 95% |
| Ga–Cl | 2.234 | 1 | 0.0022 | 0.0024 | 0.0030 | 0.0039 | 0.0054 | 0.0070 | 88% |
| Ga–Cl | 2.247 | 1 | 0.0023 | 0.0024 | 0.0030 | 0.0038 | 0.0053 | 0.0068 | 85% |
| Ga–Cl | 2.254 | 1 | 0.0023 | 0.0024 | 0.0029 | 0.0037 | 0.0051 | 0.0066 | 86% |
| Ga–Cl | 2.267 | 1 | 0.0024 | 0.0025 | 0.0032 | 0.0042 | 0.0059 | 0.0076 | 88% |
| Ga–Cl | 2.285 | 1 | 0.0025 | 0.0027 | 0.0035 | 0.0046 | 0.0064 | 0.0083 | 86% |
| Ga–Cl | 2.291 | 1 | 0.0025 | 0.0027 | 0.0035 | 0.0046 | 0.0064 | 0.0083 | 85% |
| Ga–Cl | 2.295 | 1 | 0.0026 | 0.0029 | 0.0038 | 0.0050 | 0.0070 | 0.0092 | 85% |
| Ga–Cl | 2.303 | 1 | 0.0027 | 0.0029 | 0.0038 | 0.0050 | 0.0071 | 0.0092 | 83% |
| Ga–Cl | 2.307 | 1 | 0.0027 | 0.0031 | 0.0042 | 0.0056 | 0.0079 | 0.0103 | 82% |
| Ga–Cl | 2.319 | 1 | 0.0027 | 0.0030 | 0.0042 | 0.0056 | 0.0079 | 0.0103 | 84% |
| Ga–Cl | 2.325 | 1 | 0.0027 | 0.0031 | 0.0043 | 0.0058 | 0.0082 | 0.0107 | 82% |
| Ga–Cl | 2.334 | 1 | 0.0028 | 0.0031 | 0.0042 | 0.0056 | 0.0080 | 0.0104 | 85% |
| Ga–Cl | 2.344 | 1 | 0.0029 | 0.0033 | 0.0046 | 0.0063 | 0.0090 | 0.0118 | 76% |
| Ga–Cl | 2.345 | 1 | 0.0029 | 0.0034 | 0.0047 | 0.0064 | 0.0092 | 0.0120 | 79% |
| Ga–Cl | 2.356 | 1 | 0.0030 | 0.0034 | 0.0048 | 0.0066 | 0.0094 | 0.0123 | 85% |
| Ga–Cl | 2.357 | 1 | 0.0031 | 0.0036 | 0.0052 | 0.0071 | 0.0102 | 0.0134 | 80% |
| Ga–Cl | 2.360 | 1 | 0.0031 | 0.0035 | 0.0049 | 0.0068 | 0.0097 | 0.0127 | 79% |
| Ga–Cl | 2.362 | 1 | 0.0030 | 0.0035 | 0.0049 | 0.0067 | 0.0096 | 0.0126 | 81% |
| Ga–Cl | 2.362 | 1 | 0.0031 | 0.0035 | 0.0050 | 0.0068 | 0.0098 | 0.0128 | 80% |
| Ga–Cl | 2.367 | 1 | 0.0031 | 0.0036 | 0.0050 | 0.0069 | 0.0099 | 0.0130 | 78% |
| Ga–Cl | 2.377 | 1 | 0.0035 | 0.0046 | 0.0070 | 0.0099 | 0.0144 | 0.0189 | 78% |
| Ga–Cl | 2.377 | 1 | 0.0032 | 0.0036 | 0.0052 | 0.0071 | 0.0102 | 0.0134 | 77% |
| Ga–Cl | 2.382 | 1 | 0.0032 | 0.0038 | 0.0055 | 0.0076 | 0.0110 | 0.0145 | 81% |
| Ga–Cl | 2.387 | 1 | 0.0033 | 0.0039 | 0.0057 | 0.0078 | 0.0113 | 0.0148 | 72% |
| Ga–Cl | 2.388 | 1 | 0.0034 | 0.0039 | 0.0057 | 0.0078 | 0.0113 | 0.0148 | 78% |
| Ga–Cl | 2.406 | 1 | 0.0033 | 0.0038 | 0.0055 | 0.0076 | 0.0110 | 0.0144 | 79% |
| Ga–Cl | 2.417 | 1 | 0.0035 | 0.0043 | 0.0065 | 0.0091 | 0.0131 | 0.0173 | 76% |
| Ga–Cl | 2.444 | 1 | 0.0038 | 0.0048 | 0.0074 | 0.0104 | 0.0152 | 0.0200 | 73% |
| Ga–Cl | 2.446 | 1 | 0.0044 | 0.0062 | 0.0102 | 0.0147 | 0.0216 | 0.0285 | 69% |
| Ga–Cl | 2.496 | 1 | 0.0045 | 0.0064 | 0.0105 | 0.0150 | 0.0221 | 0.0292 | 61% |
| Ga–Cl | 2.499 | 1 | 0.0041 | 0.0052 | 0.0081 | 0.0115 | 0.0168 | 0.0222 | 74% |
| Ga–Co | 2.243 | 1 | 0.0017 | 0.0018 | 0.0024 | 0.0031 | 0.0043 | 0.0056 | 86% |
| Ga–Co | 2.250 | 1 | 0.0017 | 0.0018 | 0.0023 | 0.0029 | 0.0041 | 0.0053 | 86% |
| Ga–Co | 2.251 | 1 | 0.0017 | 0.0018 | 0.0023 | 0.0031 | 0.0043 | 0.0055 | 86% |
| Ga–Co | 2.257 | 1 | 0.0017 | 0.0018 | 0.0022 | 0.0029 | 0.0040 | 0.0052 | 87% |
| Ga–Co | 2.279 | 1 | 0.0017 | 0.0019 | 0.0024 | 0.0032 | 0.0044 | 0.0058 | 82% |
| Ga–Co | 2.284 | 1 | 0.0018 | 0.0020 | 0.0025 | 0.0033 | 0.0047 | 0.0061 | 85% |
| Ga–Co | 2.294 | 1 | 0.0018 | 0.0019 | 0.0025 | 0.0033 | 0.0046 | 0.0060 | 82% |
| Ga–Co | 2.297 | 1 | 0.0018 | 0.0019 | 0.0025 | 0.0033 | 0.0046 | 0.0060 | 84% |
| Ga–Co | 2.298 | 1 | 0.0018 | 0.0020 | 0.0026 | 0.0034 | 0.0047 | 0.0062 | 81% |
| Ga–Co | 2.302 | 1 | 0.0018 | 0.0020 | 0.0026 | 0.0034 | 0.0047 | 0.0061 | 84% |
| Ga–Co | 2.332 | 1 | 0.0019 | 0.0021 | 0.0029 | 0.0038 | 0.0054 | 0.0071 | 80% |

Where a shell is narrow, a measurement sees its thermal σ² and the static variance of its lengths added together. By kind, and split at any gap of over 0.2 Å, these are:

| Pair | Contacts in the primitive cell | Mean length (Å) | Static variance (Å²) | Thermal σ² at 20 K (Å²) | At 300 K | Range of lengths (Å) | Range of σ² at 300 K |
| --- | --- | --- | --- | --- | --- | --- | --- |
| Co–Cl | 12 | 2.426 | 0.0103 | 0.0038 | 0.0105 | 2.288 to 2.645 | 0.0046 to 0.0310 |
| Ga–Cl | 35 | 2.334 | 0.0067 | 0.0029 | 0.0066 | 2.105 to 2.499 | 0.0021 to 0.0150 |
| Ga–Co | 11 | 2.281 | 0.0007 | 0.0018 | 0.0032 | 2.243 to 2.332 | 0.0029 to 0.0038 |

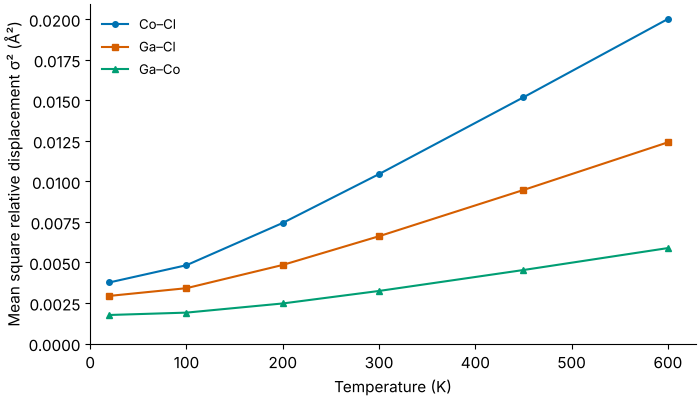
The mean σ² of each kind of near contact in F1. A stiff bond has a small value that rises slowly.

#### Pair distribution

Every pair within 13.5 Å adds a Gaussian of variance σ² at its distance. With ρᵢⱼ(r) the pairs of two elements per Å and per atom, each counted from both of its atoms, ρ the atoms per Å³ and w an element's weight, G(r) = Σ wᵢ·wⱼ·ρᵢⱼ(r)/(⟨w⟩²·r) − 4πr·ρ. Here ρ = 1/25.043. For X-rays w is taken as the atomic number, and for neutrons it is the natural element's scattering length in pymatgen's table. At 300 K, in 1/Å²:

| r (Å) | X-rays | neutrons |
| --- | --- | --- |
| 1.20 | −0.60 | −0.60 |
| 1.30 | −0.65 | −0.65 |
| 1.40 | −0.70 | −0.70 |
| 1.50 | −0.75 | −0.75 |
| 1.60 | −0.80 | −0.80 |
| 1.70 | −0.85 | −0.85 |
| 1.80 | −0.90 | −0.90 |
| 1.90 | −0.95 | −0.95 |
| 2.00 | −0.99 | −0.99 |
| 2.10 | −0.65 | −0.69 |
| 2.20 | 1.84 | 0.69 |
| 2.30 | 4.77 | 2.26 |
| 2.40 | 2.09 | 1.24 |
| 2.50 | 0.01 | −0.29 |
| 2.60 | −0.90 | −1.03 |
| 2.70 | −1.21 | −1.27 |
| 2.80 | −1.26 | −1.34 |
| 2.90 | −1.00 | −1.23 |
| 3.00 | −0.52 | −0.88 |
| 3.10 | 0.07 | −0.14 |
| 3.20 | 0.61 | 0.81 |
| 3.30 | 0.91 | 1.34 |
| 3.40 | 0.99 | 1.56 |
| 3.50 | 0.79 | 1.59 |
| 3.60 | 0.41 | 1.28 |
| 3.70 | 0.10 | 0.75 |
| 3.80 | 0.04 | 0.30 |
| 3.90 | 0.16 | 0.09 |
| 4.00 | 0.33 | 0.03 |
| 4.10 | 0.26 | −0.07 |
| 4.20 | −0.04 | −0.25 |
| 4.30 | −0.39 | −0.44 |
| 4.40 | −0.52 | −0.52 |
| 4.50 | −0.38 | −0.45 |
| 4.60 | −0.40 | −0.41 |
| 4.70 | −0.71 | −0.53 |
| 4.80 | −0.83 | −0.59 |
| 4.90 | −0.78 | −0.56 |
| 5.00 | −0.69 | −0.47 |
| 5.10 | −0.54 | −0.33 |
| 5.20 | −0.23 | −0.13 |
| 5.30 | 0.20 | 0.15 |
| 5.40 | 0.49 | 0.38 |
| 5.50 | 0.44 | 0.36 |
| 5.60 | 0.14 | 0.16 |
| 5.70 | −0.15 | −0.04 |
| 5.80 | −0.34 | −0.11 |
| 5.90 | −0.36 | −0.03 |
| 6.00 | −0.21 | 0.17 |
| 6.10 | 0.04 | 0.40 |
| 6.20 | 0.24 | 0.52 |
| 6.30 | 0.27 | 0.45 |
| 6.40 | 0.12 | 0.23 |
| 6.50 | −0.17 | −0.06 |
| 6.60 | −0.47 | −0.28 |
| 6.70 | −0.63 | −0.36 |
| 6.80 | −0.62 | −0.36 |
| 6.90 | −0.58 | −0.38 |
| 7.00 | −0.59 | −0.44 |
| 7.10 | −0.57 | −0.45 |
| 7.20 | −0.38 | −0.33 |
| 7.30 | −0.06 | −0.05 |
| 7.40 | 0.38 | 0.29 |
| 7.50 | 0.85 | 0.61 |
| 7.60 | 1.04 | 0.71 |
| 7.70 | 0.88 | 0.55 |
| 7.80 | 0.61 | 0.30 |
| 7.90 | 0.40 | 0.12 |
| 8.00 | 0.25 | 0.05 |

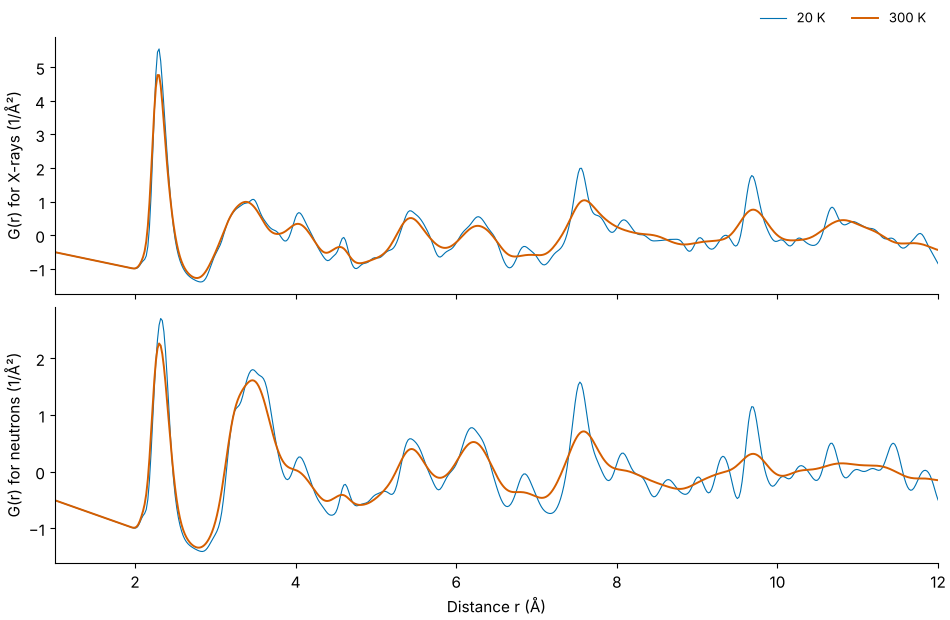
The reduced pair distribution function of F1 at 20 and 300 K, weighted for X-rays and for neutrons. The peaks' widths come from harmonic vibration alone, with no instrument's blur.

#### Kinetic energies and isotopes

An atom's kinetic energy K is half of its share of every mode's energy, and its mean force constant is its mass times its mean square angular frequency. K exceeds the classical 3kT/2 by an amount that, when hot, goes as the force constant over the mass, so among one element's sites the stiffest draws the heavy isotopes most. Modes too soft to count elsewhere are given their classical energy here. For a nominal isotope one unit heavier than the element's mean mass m, whether or not it has one, ln β = (K/kT − 3/2)/(m + 1), to first order in the mass. For the first site below at 300 K that is (41.307/25.852 − 1.5)/(35.45 + 1) = 2.68×10⁻³. Between two phases at equilibrium the difference of their 1000 ln β is the vibrational part of the fractionation, per thousand. In the heaviest elements the nucleus's size matters more.

| Element | Atoms | Nearest neighbour (Å) | K at 20 K (meV) | K at 300 K | K at 600 K | Force constant (N/m) | 1000 ln β at 300 K | At 600 K |
| --- | --- | --- | --- | --- | --- | --- | --- | --- |
| Cl | 1 | 2.362 | 15.389 | 41.307 | 78.842 | 73 | 2.68 | 0.68 |
| Cl | 1 | 2.206 | 19.166 | 42.624 | 79.530 | 112 | 4.08 | 1.05 |
| Cl | 1 | 2.377 | 14.792 | 41.107 | 78.741 | 67 | 2.47 | 0.63 |
| Cl | 1 | 2.223 | 17.337 | 42.260 | 79.344 | 101 | 3.69 | 0.95 |
| Cl | 1 | 2.310 | 17.215 | 41.937 | 79.168 | 91 | 3.35 | 0.86 |
| Cl | 1 | 2.325 | 16.741 | 41.733 | 79.063 | 85 | 3.14 | 0.80 |
| Cl | 1 | 2.288 | 16.062 | 41.603 | 78.998 | 82 | 3.00 | 0.77 |
| Cl | 1 | 2.223 | 17.122 | 41.949 | 79.179 | 92 | 3.36 | 0.86 |
| Cl | 1 | 2.234 | 15.731 | 41.608 | 79.006 | 82 | 3.00 | 0.77 |
| Cl | 1 | 2.344 | 17.683 | 41.857 | 79.123 | 89 | 3.27 | 0.83 |
| Cl | 1 | 2.345 | 16.136 | 41.452 | 78.916 | 77 | 2.84 | 0.72 |
| Cl | 1 | 2.356 | 16.927 | 41.680 | 79.033 | 83 | 3.08 | 0.78 |
| Cl | 1 | 2.267 | 16.924 | 41.939 | 79.172 | 92 | 3.35 | 0.86 |
| Cl | 1 | 2.303 | 16.118 | 41.386 | 78.882 | 75 | 2.77 | 0.70 |
| Cl | 1 | 2.105 | 15.182 | 42.278 | 79.387 | 105 | 3.71 | 0.97 |
| Cl | 1 | 2.254 | 16.957 | 41.900 | 79.153 | 90 | 3.31 | 0.85 |
| Cl | 1 | 2.295 | 15.612 | 41.301 | 78.840 | 73 | 2.68 | 0.68 |
| Cl | 1 | 2.362 | 16.464 | 41.485 | 78.932 | 78 | 2.87 | 0.73 |
| Cl | 1 | 2.247 | 16.215 | 41.752 | 79.077 | 86 | 3.16 | 0.81 |
| Cl | 1 | 2.285 | 16.505 | 41.613 | 79.000 | 82 | 3.01 | 0.77 |
| Cl | 1 | 2.291 | 16.910 | 41.869 | 79.135 | 89 | 3.28 | 0.84 |
| Cl | 1 | 2.319 | 17.040 | 41.735 | 79.062 | 85 | 3.14 | 0.80 |
| Cl | 1 | 2.360 | 16.743 | 41.577 | 78.979 | 80 | 2.97 | 0.76 |
| Cl | 1 | 2.307 | 16.221 | 41.474 | 78.928 | 78 | 2.86 | 0.73 |
| Co | 1 | 2.375 | 14.255 | 40.926 | 78.646 | 102 | 1.39 | 0.35 |
| Co | 1 | 2.250 | 26.493 | 45.249 | 80.893 | 315 | 4.18 | 1.08 |
| Co | 1 | 2.288 | 14.701 | 41.251 | 78.818 | 119 | 1.60 | 0.41 |
| Co | 1 | 2.243 | 28.222 | 46.029 | 81.305 | 354 | 4.68 | 1.21 |
| Ga | 1 | 2.294 | 15.358 | 41.389 | 78.888 | 148 | 1.43 | 0.36 |
| Ga | 1 | 2.105 | 18.460 | 42.999 | 79.747 | 245 | 2.31 | 0.60 |
| Ga | 1 | 2.250 | 14.667 | 41.230 | 78.808 | 139 | 1.34 | 0.34 |
| Ga | 1 | 2.234 | 15.625 | 41.571 | 78.986 | 159 | 1.53 | 0.39 |
| Ga | 1 | 2.307 | 14.680 | 41.123 | 78.750 | 133 | 1.28 | 0.33 |
| Ga | 1 | 2.257 | 15.343 | 41.432 | 78.912 | 151 | 1.45 | 0.37 |
| Ga | 1 | 2.251 | 14.993 | 41.398 | 78.897 | 150 | 1.43 | 0.37 |
| Ga | 1 | 2.254 | 15.422 | 41.434 | 78.913 | 151 | 1.45 | 0.37 |
| Ga | 1 | 2.295 | 15.309 | 41.335 | 78.860 | 145 | 1.40 | 0.36 |
| Ga | 1 | 2.291 | 14.804 | 41.214 | 78.799 | 138 | 1.33 | 0.34 |
| Ga | 1 | 2.243 | 14.589 | 41.237 | 78.815 | 140 | 1.34 | 0.34 |
| Ga | 1 | 2.297 | 15.322 | 41.347 | 78.866 | 146 | 1.40 | 0.36 |

### Limits

As a test, six supercells were drawn from the harmonic phonons' own distribution of displacements, with zero-point motion. This is the rms force that the harmonic constants miss in them, as a share of the whole, at the first of 100, 300 and 600 K where it passes 40%. The test's supercell is smaller than the phonons', and has harmonic constants of its own. A large share need not shift an element's mean frequency much.

| T (K) | All atoms of F1 | Cl | Co | Ga |
| --- | --- | --- | --- | --- |
| 600 | 48% | 53% | 45% | 42% |

The motion is harmonic, so the peaks are symmetric. These values have no error bar of their own. The potential has no spins, so magnetic order, its heat capacity and its coupling to the lattice are left out. In F1 48% of the rms force at 600 K isn't harmonic, so its values at that temperature and above are rough. No separate long-range electric term is added to the phonons, so the splitting of longitudinal from transverse optical modes is missing at Γ and rough near it.

## Optical properties of Ga3CoCl6 in polymorph F1

Values are for ordering F1-1 (P1) alone. It stands for 100% of this polymorph's weight at 300 K, which includes any orderings that have no DFT of their own.

#### Set-up

The cell has 40 atoms, and these vectors in Å, which fix the axes x, y and z and all fractional coordinates: a₁ = (7.5140, -0.0035, -0.0215); a₂ = (-2.4120, 9.3563, 0.0388); a₃ = (-1.0467, -4.0861, 14.1903). The ground state is that of r²SCAN+rVV10 in VASP, at 600 eV on a 3×2×2 mesh, with 392 valence electrons. A Hubbard U − J of 2.4 eV on the d shell of Co is added, as calculated in VASP for this composition, chosen within the range tried to match HSE06's moment, and the structure is kept as it was relaxed, without a U and with the relaxation's own spins. The spins are parallel, as in the relaxation, which need not be the lowest order.

```
       N       E                     dE             d eps       ncg     rms          rms(c)
DAV:   1     0.665807191442E+04    0.66581E+04   -0.18683E+05  9780   0.248E+03
DAV:   2     0.106987460145E+04   -0.55882E+04   -0.53388E+04 11290   0.827E+02
DAV:   3    -0.176939143695E+03   -0.12468E+04   -0.11687E+04 13770   0.516E+02
DAV:   4    -0.422115176212E+03   -0.24518E+03   -0.23370E+03 15015   0.254E+02
DAV:   5    -0.462160817139E+03   -0.40046E+02   -0.38973E+02 15020   0.987E+01
DAV:   6    -0.469573635021E+03   -0.74128E+01   -0.72296E+01 15040   0.460E+01    0.491E+01
DAV:   7    -0.360594653462E+03    0.10898E+03   -0.17900E+02 13090   0.181E+02    0.371E+01
DAV:   8    -0.357582731319E+03    0.30119E+01   -0.42591E+01 13670   0.121E+02    0.159E+01
DAV:   9    -0.358681824406E+03   -0.10991E+01   -0.12101E+01 15000   0.313E+01    0.197E+01
DAV:  10    -0.359002605811E+03   -0.32078E+00   -0.69185E+00 14510   0.219E+01    0.118E+01
DAV:  11    -0.360148334789E+03   -0.11457E+01   -0.12718E+00 14950   0.171E+01    0.894E+00
DAV:  12    -0.360656883353E+03   -0.50855E+00   -0.26794E+00 15040   0.275E+01    0.526E+00
DAV:  13    -0.360903868273E+03   -0.24698E+00   -0.10488E+00 14160   0.114E+01    0.405E+00
DAV:  14    -0.361173185348E+03   -0.26932E+00   -0.26366E-01 14760   0.111E+01    0.299E+00
DAV:  15    -0.361183607249E+03   -0.10422E-01   -0.17373E-01 14630   0.657E+00    0.294E+00
DAV:  16    -0.361198745650E+03   -0.15138E-01   -0.60551E-02 15020   0.222E+00    0.321E+00
DAV:  17    -0.361170658404E+03    0.28087E-01   -0.30396E-02 14780   0.283E+00    0.480E+00
DAV:  18    -0.361230056110E+03   -0.59398E-01   -0.90422E-02 14470   0.721E+00    0.155E+00
DAV:  19    -0.361240652103E+03   -0.10596E-01   -0.50951E-02 14950   0.207E+00    0.136E+00
DAV:  20    -0.361243237606E+03   -0.25855E-02   -0.14069E-02 14970   0.738E-01    0.165E+00
DAV:  21    -0.361245949565E+03   -0.27120E-02   -0.87613E-03 15030   0.881E-01    0.162E+00
DAV:  22    -0.361247742875E+03   -0.17933E-02   -0.54118E-03 15040   0.676E-01    0.150E+00
DAV:  23    -0.361251676253E+03   -0.39334E-02   -0.13275E-02 13930   0.282E+00    0.674E-01
DAV:  24    -0.361253872665E+03   -0.21964E-02   -0.10121E-02 14460   0.142E+00    0.116E+00
DAV:  25    -0.361254399198E+03   -0.52653E-03   -0.20523E-03 14330   0.271E-01    0.858E-01
DAV:  26    -0.361254631017E+03   -0.23182E-03   -0.90692E-04 12320   0.199E-01    0.721E-01
DAV:  27    -0.361255284200E+03   -0.65318E-03   -0.74680E-04 10920   0.453E-01    0.721E-01
DAV:  28    -0.361256761271E+03   -0.14771E-02   -0.38626E-03 14540   0.148E+00    0.800E-01
DAV:  29    -0.361257922385E+03   -0.11611E-02   -0.15431E-03 13080   0.593E-01    0.402E-01
DAV:  30    -0.361258553031E+03   -0.63065E-03   -0.47170E-04 10740   0.358E-01    0.267E-01
DAV:  31    -0.361260267191E+03   -0.17142E-02   -0.15755E-03 11190   0.882E-01    0.204E-01
DAV:  32    -0.361262248932E+03   -0.19817E-02   -0.26545E-03 13130   0.109E+00    0.685E-01
DAV:  33    -0.361263434755E+03   -0.11858E-02   -0.10370E-03 12460   0.522E-01    0.898E-01
DAV:  34    -0.361263951545E+03   -0.51679E-03   -0.82399E-04 10650   0.576E-01    0.862E-01
DAV:  35    -0.361263839182E+03    0.11236E-03   -0.74055E-04 11200   0.482E-01    0.588E-01
DAV:  36    -0.361263369316E+03    0.46987E-03   -0.28787E-04 11500   0.386E-01    0.234E-01
DAV:  37    -0.361262949807E+03    0.41951E-03   -0.61064E-04 10800   0.480E-01    0.200E-01
DAV:  38    -0.361262960526E+03   -0.10720E-04   -0.71872E-04 10290   0.463E-01    0.363E-01
DAV:  39    -0.361263442526E+03   -0.48200E-03   -0.57998E-04 10210   0.504E-01    0.243E-01
DAV:  40    -0.361263890159E+03   -0.44763E-03   -0.43462E-04 11310   0.382E-01    0.112E-01
DAV:  41    -0.361264252878E+03   -0.36272E-03   -0.26887E-04  8230   0.351E-01    0.457E-02
DAV:  42    -0.361264609295E+03   -0.35642E-03   -0.20239E-04  8420   0.214E-01    0.166E-01
DAV:  43    -0.361264615083E+03   -0.57881E-05   -0.36008E-04  8700   0.353E-01    0.132E-01
DAV:  44    -0.361264514654E+03    0.10043E-03   -0.21200E-04  8430   0.254E-01    0.406E-02
DAV:  45    -0.361264487038E+03    0.27616E-04   -0.10972E-04  7430   0.210E-01    0.203E-02
DAV:  46    -0.361264533405E+03   -0.46367E-04   -0.10774E-04  8110   0.125E-01    0.140E-02
DAV:  47    -0.361264628721E+03   -0.95317E-04   -0.65891E-05  7290   0.107E-01    0.544E-02
DAV:  48    -0.361264624752E+03    0.39698E-05   -0.18603E-05  6450   0.826E-02
   1 F= -.36126462E+03 E0= -.36126462E+03  d E =-.104499E-21  mag=     6.0000
```

Its density was then held while many empty bands were found on other meshes. ε₂ is the sum of the squared dipoles of all the vertical transitions at each energy, broadened by Gaussians of 0.1 eV, since tetrahedra need too much memory in so large a cell. This treats electrons and holes as independent, so it has no excitons, no local fields and no transitions that need a phonon. These are the optical run's main settings.

```
ENCUT = 600
NBANDS = 479
ISMEAR = 0
SIGMA = 0.1
ISPIN = 2
LDAU = True
LDAUL = -1 2 -1
LDAUU = 0.0 2.4 0.0
METAGGA = R2SCAN
LUSE_VDW = True
BPARAM = 11.95
CPARAM = 0.0093
ICHARG = 11
LOPTICS = True
OMEGAMAX = 120
NEDOS = 12001
CSHIFT = 1e-06
```

#### Convergence

On the 2×1×1 mesh VASP's real part begins with the static tensor:

```
  frequency dependent      REAL DIELECTRIC FUNCTION (independent particle, no local field effects) density-density
     E(ev)        X           Y           Z
    0.000000    4.237786    4.231165    4.383586
```

On the 3×2×2 mesh VASP's real part begins with the static tensor:

```
  frequency dependent      REAL DIELECTRIC FUNCTION (independent particle, no local field effects) density-density
     E(ev)        X           Y           Z
    0.000000    4.184034    4.229280    4.327221
```

| Mesh | Distinct points | Bands | Complete to (eV) | Least direct gap (eV) | ε₁(0) along x | Along y | Along z | Mean |
| --- | --- | --- | --- | --- | --- | --- | --- | --- |
| 2×1×1 | 2 | 480 | 22.84 | 2.410 | 4.237 | 4.231 | 4.383 | 4.284 |
| 3×2×2 | 8 | 480 | 22.62 | 2.343 | 4.183 | 4.229 | 4.327 | 4.246 |

A run is complete up to its top band's lowest level, measured from the valence top. VASP rounds the number of bands up to suit its processors, so two meshes can have unlike numbers. The finer mesh is the one used from here on. As a check, the static limit was also summed directly from the dipoles at the mesh's points, as ε = 1 + (8π e²/V) Σ w r²/ΔE, where r² is the squared dipole as a mean over x, y and z, with e² = 14.400 eV Å, V = 998.28 Å³ and w each point's weight with its spins. That gives 4.246, against 4.247 from VASP. Up to 20 eV, where both runs are complete, this sum is 4.222 on the coarser mesh and 4.185 on the finer. The table shows how this sum and the oscillator strengths build up with the transitions' energy.

| Up to (eV) | ε₁(0) so far | Electrons' worth of strength |
| --- | --- | --- |
| 3 | 1.055 | 0.32 |
| 4 | 1.460 | 3.92 |
| 5 | 1.805 | 9.00 |
| 6 | 2.207 | 17.80 |
| 7 | 2.529 | 27.64 |
| 8 | 2.845 | 40.48 |
| 9 | 3.113 | 54.44 |
| 10 | 3.338 | 69.19 |
| 12 | 3.700 | 100.54 |
| 14 | 3.940 | 129.50 |
| 16 | 4.067 | 149.96 |
| 18 | 4.138 | 164.76 |
| 20 | 4.185 | 176.96 |
| 22 | 4.213 | 185.84 |
| 24 | 4.229 | 191.82 |
| 26 | 4.236 | 195.03 |
| 28 | 4.239 | 196.53 |
| 30 | 4.240 | 197.50 |
| all | 4.246 | 205.84 |

A complete set of bands would give about the cell's 392 electrons, so 186 are missing, all in transitions above 22.62 eV. One electron's strength at the energy ΔE adds (4π e² ħ²/mV)/ΔE² = 1.38 eV²/ΔE² to the static permittivity. So the permittivity here is too low, by at most 186 × 1.38/22.62² = 0.50, and by less as far as those transitions lie higher.

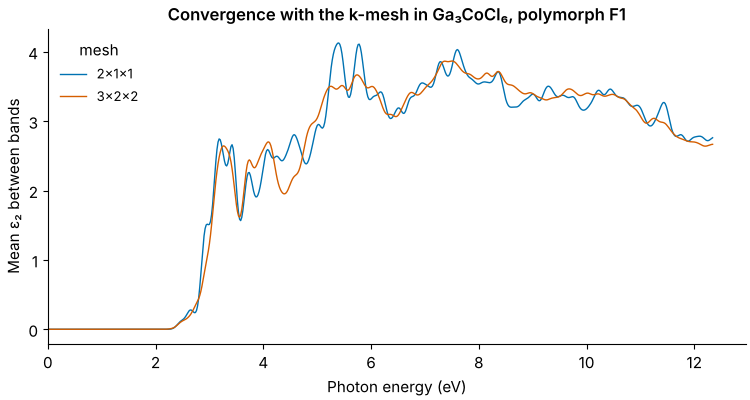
The mean ε₂ of transitions between bands on each k-mesh, as calculated, with no shift and no further smoothing.

#### The gap

The band edges were sought on the finer mesh and in a further run at the held density, at Γ and at the points where the band edges lay without a U. These are VASP's levels in eV round the gap, where the edges and the least direct gap lie.

```
 spin component 2
 k-point     1 :       0.0000    0.5000    0.0000
  band No.  band energies     occupation
    192       1.4495      1.00000
    193       1.5402      1.00000
    194       3.8834      0.00000
    195       4.1361      0.00000
```

So r²SCAN+rVV10+U has the valence top at (0, 0.5, 0), spin 2 and the conduction bottom at (0, 0.5, 0), spin 2, and its gap is 3.8834 − 1.5402 = 2.343 eV. The least direct gap is 2.343 eV, at (0, 0.5, 0), spin 2.

A semilocal functional tends to make gaps too narrow, so the levels were calculated again in the hybrid HSE06, with no U. A gap needs fewer k-points than a spectrum does. It was run at 500 eV on a 2×2×1 mesh, with the points where the band edges lay without a U added at no weight where the mesh lacks them. r²SCAN+U was run first with the same settings and no rVV10, to give the starting orbitals and a gap to compare with.

```
 spin component 1
 k-point     1 :       0.0000    0.0000    0.0000
  band No.  band energies     occupation
    198       1.4511      1.00000
    199       1.5405      1.00000
    200       4.4394      0.00000
    201       4.5057      0.00000
 k-point     2 :       0.5000    0.0000    0.0000
  band No.  band energies     occupation
    198       1.2476      1.00000
    199       1.4675      1.00000
    200       4.3600      0.00000
    201       4.5480      0.00000
 k-point     3 :       0.0000    0.5000    0.0000
  band No.  band energies     occupation
    198       1.4583      1.00000
    199       1.5501      1.00000
    200       4.3123      0.00000
    201       4.4510      0.00000
 k-point     4 :       0.5000    0.5000    0.0000
  band No.  band energies     occupation
    198       1.2310      1.00000
    199       1.4894      1.00000
    200       4.3590      0.00000
    201       4.4471      0.00000
 spin component 2
 k-point     1 :       0.0000    0.0000    0.0000
  band No.  band energies     occupation
    192       1.4479      1.00000
    193       1.5407      1.00000
    194       3.9524      0.00000
    195       4.0691      0.00000
 k-point     2 :       0.5000    0.0000    0.0000
  band No.  band energies     occupation
    192       1.2484      1.00000
    193       1.4647      1.00000
    194       3.9333      0.00000
    195       4.0686      0.00000
 k-point     3 :       0.0000    0.5000    0.0000
  band No.  band energies     occupation
    192       1.4596      1.00000
    193       1.5519      1.00000
    194       3.8986      0.00000
    195       4.1490      0.00000
 k-point     4 :       0.5000    0.5000    0.0000
  band No.  band energies     occupation
    192       1.2283      1.00000
    193       1.4889      1.00000
    194       3.9572      0.00000
    195       4.1559      0.00000
```

Its gap is 3.8986 − 1.5519 = 2.347 eV, and its least direct gap among these few points 2.347 eV. The hybrid then took these settings and cycles.

```
ENCUT = 500
NBANDS = 216
ISPIN = 2
GGA = PE
LHFCALC = True
HFSCREEN = 0.20787
PRECFOCK = Fast
```

```
       N       E                     dE             d eps       ncg     rms          rms(c)
DAV:   1    -0.178884747462E+03   -0.17888E+03   -0.45376E+00  6096   0.242E+01    0.376E+00
DAV:   2    -0.179055122123E+03   -0.17037E+00   -0.16492E+00  6352   0.971E+00    0.539E+00
DAV:   3    -0.179078336182E+03   -0.23214E-01   -0.24470E-01  6768   0.479E+00    0.577E+00
DAV:   4    -0.179083668069E+03   -0.53319E-02   -0.43723E-02  5928   0.151E+00    0.503E+00
DAV:   5    -0.179086540673E+03   -0.28726E-02   -0.13732E-02  3440   0.117E+00    0.411E+00
DAV:   6    -0.179088484873E+03   -0.19442E-02   -0.54596E-03  2952   0.793E-01    0.327E+00
DAV:   7    -0.179089835486E+03   -0.13506E-02   -0.30957E-03  2752   0.727E-01    0.258E+00
DAV:   8    -0.179090956295E+03   -0.11208E-02   -0.37858E-03  2800   0.629E-01    0.203E+00
DAV:   9    -0.179091739728E+03   -0.78343E-03   -0.22138E-03  2432   0.627E-01    0.156E+00
DAV:  10    -0.179092300296E+03   -0.56057E-03   -0.17043E-03  2256   0.547E-01    0.120E+00
DAV:  11    -0.179092762515E+03   -0.46222E-03   -0.18188E-03  2176   0.546E-01    0.936E-01
DAV:  12    -0.179093129414E+03   -0.36690E-03   -0.14506E-03  2136   0.471E-01
   1 F= -.17909313E+03 E0= -.17909313E+03  d E =-.114674E-15  mag=     6.0000
```

These are its levels at every point that was run.

```
 spin component 1
 k-point     1 :       0.0000    0.0000    0.0000
  band No.  band energies     occupation
    198       1.1550      1.00000
    199       1.2065      1.00000
    200       4.8146      0.00000
    201       4.8756      0.00000
 k-point     2 :       0.5000    0.0000    0.0000
  band No.  band energies     occupation
    198       0.8126      1.00000
    199       1.1151      1.00000
    200       4.7030      0.00000
    201       4.8957      0.00000
 k-point     3 :       0.0000    0.5000    0.0000
  band No.  band energies     occupation
    198       1.1516      1.00000
    199       1.2207      1.00000
    200       4.6850      0.00000
    201       4.8099      0.00000
 k-point     4 :       0.5000    0.5000    0.0000
  band No.  band energies     occupation
    198       0.7823      1.00000
    199       1.1421      1.00000
    200       4.7112      0.00000
    201       4.8332      0.00000
 spin component 2
 k-point     1 :       0.0000    0.0000    0.0000
  band No.  band energies     occupation
    192       1.1598      1.00000
    193       1.2064      1.00000
    194       4.3618      0.00000
    195       4.4627      0.00000
 k-point     2 :       0.5000    0.0000    0.0000
  band No.  band energies     occupation
    192       0.8146      1.00000
    193       1.1130      1.00000
    194       4.3325      0.00000
    195       4.4509      0.00000
 k-point     3 :       0.0000    0.5000    0.0000
  band No.  band energies     occupation
    192       1.1461      1.00000
    193       1.2221      1.00000
    194       4.2935      0.00000
    195       4.5295      0.00000
 k-point     4 :       0.5000    0.5000    0.0000
  band No.  band energies     occupation
    192       0.7790      1.00000
    193       1.1412      1.00000
    194       4.3655      0.00000
    195       4.5463      0.00000
```

The valence top lies at (0, 0.5, 0) in spin 2 and the conduction bottom at (0, 0.5, 0) in spin 2, so the gap is 4.2935 − 1.2221 = 3.071 eV. Among these points the least direct gap is 3.071 eV, at (0, 0.5, 0). At the same settings the hybrid thus changes the gap by +0.725 eV. Those settings, with no rVV10, a lower cutoff and fewer points, take the gap from r²SCAN+rVV10+U's 2.343 to 2.347 eV, which no error bar here covers. Against the gap of the spectrum's own bands, HSE06's lies 3.0714 − 2.3432 = 0.7282 eV higher. Moving all their empty levels up by that puts their least direct gap at 2.343 + 0.728 = 3.07 eV.

These are the gaps within each spin, from the levels of those two runs.

| Spin | r²SCAN+U (eV) | HSE06 (eV) | Change |
| --- | --- | --- | --- |
| 1 | 2.762 | 3.464 | +0.702 |
| 2 | 2.347 | 3.071 | +0.724 |

For an error bar both were run again on a 2×1×1 mesh. First r²SCAN+U, then HSE06:

```
 spin component 2
 k-point     3 :       0.0000    0.5000    0.0000
  band No.  band energies     occupation
    192       1.4638      1.00000
    193       1.5561      1.00000
    194       3.8875      0.00000
    195       4.1388      0.00000
```

```
 spin component 2
 k-point     3 :       0.0000    0.5000    0.0000
  band No.  band energies     occupation
    192       1.1552      1.00000
    193       1.2314      1.00000
    194       4.2846      0.00000
    195       4.5291      0.00000
```

Here the gaps are 3.8875 − 1.5561 = 2.331 eV and 4.2846 − 1.2314 = 3.053 eV, so the hybrid's change is +0.722 eV. HSE06's gaps on the two meshes differ by |3.0714 − 3.0532| = 0.0182 eV.

Spin–orbit coupling was left out, since without a U no p, d or f shell of arsenic or a heavier element makes up 5% of either band edge.

#### Which transitions are allowed

A transition's oscillator strength along an axis is f = ΔE |r|² / (ħ²/2m), with r the dipole between its two states, read from VASP's file WAVEDER. It is added up over degenerate levels, for one spin. ħ²/2m is 3.810 eV Å². Here and below, physical constants are CODATA's. V1 is the highest filled band and C1 the lowest empty one. Here a transition counts as allowed if f reaches 0.05 along some axis, as forbidden if it stays under 0.001, and as weak in between. These are the lowest at the points of the further run, among those from at most the 11 highest filled bands to at most the 7 lowest empty ones, with r²SCAN+rVV10+U's own energies.

At (0, 0.5, 0):

| ΔE (eV) | Spin | From | To | r² along x, y, z (Å²) | f along x | f along y | f along z | Kind |
| --- | --- | --- | --- | --- | --- | --- | --- | --- |
| 2.343 | 2 | V1 (Co d 34%, Ga s 27% and Cl p 25%) | C1 (Co d 86%) | 0.0247, 0.0204, 0.0000 | 0.0152 | 0.0125 | 0.0000 | weak |
| 2.434 | 2 | V2 (Co d 43%, Cl p 25% and Ga s 20%) | C1 (Co d 86%) | 0.0006, 0.0604, 0.1084 | 0.0004 | 0.0386 | 0.0693 | allowed |
| 2.487 | 2 | V3 (Cl p 41%, Ga s 29%, Ga p 12% and Co p 11%) | C1 (Co d 86%) | 0.0033, 0.0010, 0.0011 | 0.0022 | 0.0006 | 0.0007 | weak |
| 2.596 | 2 | V1 (Co d 34%, Ga s 27% and Cl p 25%) | C2 (Co d 93%) | 0.0010, 0.0074, 0.0032 | 0.0007 | 0.0050 | 0.0022 | weak |
| 2.614 | 2 | V1 (Co d 34%, Ga s 27% and Cl p 25%) | C3 (Co d 91%) | 0.0436, 0.0044, 0.0031 | 0.0299 | 0.0031 | 0.0022 | weak |
| 2.687 | 2 | V2 (Co d 43%, Cl p 25% and Ga s 20%) | C2 (Co d 93%) | 0.0001, 0.0076, 0.0099 | 0.0001 | 0.0053 | 0.0070 | weak |
| 2.704 | 2 | V2 (Co d 43%, Cl p 25% and Ga s 20%) | C3 (Co d 91%) | 0.0001, 0.0055, 0.0028 | 0.0001 | 0.0039 | 0.0020 | weak |
| 2.740 | 2 | V3 (Cl p 41%, Ga s 29%, Ga p 12% and Co p 11%) | C2 (Co d 93%) | 0.0021, 0.0130, 0.0122 | 0.0015 | 0.0093 | 0.0088 | weak |
| 2.754 | 1 | V1 (Co d 34%, Ga s 27% and Cl p 25%) | C1 (Co d 46%, Ga s 36% and Cl p 12%) | 0.6675, 0.0000, 0.0075 | 0.4824 | 0.0000 | 0.0054 | allowed |
| 2.754 | 2 | V4 (Co d 63%, Cl p 19% and Ga s 10%) | C1 (Co d 86%) | 0.0008, 0.0102, 0.0073 | 0.0006 | 0.0074 | 0.0053 | weak |
| 2.758 | 2 | V3 (Cl p 41%, Ga s 29%, Ga p 12% and Co p 11%) | C3 (Co d 91%) | 0.0037, 0.0034, 0.0071 | 0.0027 | 0.0025 | 0.0051 | weak |
| 2.768 | 2 | V1 (Co d 34%, Ga s 27% and Cl p 25%) | C4 (Co d 54%, Ga s 31% and Cl p 10%) | 0.6177, 0.0064, 0.0236 | 0.4488 | 0.0046 | 0.0171 | allowed |

At Γ:

| ΔE (eV) | Spin | From | To | r² along x, y, z (Å²) | f along x | f along y | f along z | Kind |
| --- | --- | --- | --- | --- | --- | --- | --- | --- |
| 2.410 | 2 | V1 (Co d 34%, Ga s 27% and Cl p 25%) | C1 (Co d 91%) | 0.0038, 0.0001, 0.0045 | 0.0024 | 0.0000 | 0.0029 | weak |
| 2.501 | 2 | V2 (Co d 43%, Cl p 25% and Ga s 20%) | C1 (Co d 91%) | 0.0001, 0.0178, 0.0320 | 0.0001 | 0.0117 | 0.0210 | weak |
| 2.516 | 2 | V1 (Co d 34%, Ga s 27% and Cl p 25%) | C2 (Co d 87%) | 0.0053, 0.0075, 0.0069 | 0.0035 | 0.0050 | 0.0045 | weak |
| 2.535 | 2 | V3 (Cl p 39%, Ga s 30%, Ga p 11% and Co p 10%) | C1 (Co d 91%) | 0.0011, 0.0035, 0.0030 | 0.0008 | 0.0023 | 0.0020 | weak |
| 2.607 | 2 | V2 (Co d 43%, Cl p 25% and Ga s 20%) | C2 (Co d 87%) | 0.0010, 0.0202, 0.0034 | 0.0007 | 0.0138 | 0.0024 | weak |
| 2.608 | 2 | V1 (Co d 34%, Ga s 27% and Cl p 25%) | C3 (Co d 90%) | 0.0198, 0.0006, 0.0014 | 0.0136 | 0.0004 | 0.0009 | weak |
| 2.641 | 2 | V3 (Cl p 39%, Ga s 30%, Ga p 11% and Co p 10%) | C2 (Co d 87%) | 0.1026, 0.2258, 0.0115 | 0.0711 | 0.1565 | 0.0080 | allowed |
| 2.699 | 2 | V2 (Co d 43%, Cl p 25% and Ga s 20%) | C3 (Co d 90%) | 0.0009, 0.0608, 0.0434 | 0.0006 | 0.0431 | 0.0308 | weak |
| 2.732 | 2 | V3 (Cl p 39%, Ga s 30%, Ga p 11% and Co p 10%) | C3 (Co d 90%) | 0.0057, 0.0037, 0.0199 | 0.0041 | 0.0027 | 0.0143 | weak |
| 2.799 | 2 | V4 (Co d 54%, Cl p 23% and Ga s 13%) | C1 (Co d 91%) | 0.0002, 0.0012, 0.0116 | 0.0001 | 0.0009 | 0.0085 | weak |
| 2.882 | 2 | V5 (Co d 84%) | C1 (Co d 91%) | 0.0017, 0.0156, 0.0027 | 0.0013 | 0.0118 | 0.0021 | weak |
| 2.892 | 1 | V1 (Co d 33%, Ga s 27% and Cl p 26%) | C1 (Co d 44%, Ga s 38% and Cl p 13%) | 0.8568, 0.0000, 0.0089 | 0.6504 | 0.0000 | 0.0068 | allowed |

The lowest transition, at (0, 0.5, 0), goes from Co d 34%, Ga s 27% and Cl p 25% to Co d 86%. It is weak, with f = 0.015 along x. The lowest allowed one at the points listed lies 0.091 eV higher, at (0, 0.5, 0).

#### The spectrum

These are rows of VASP's imaginary part, every 0.1 eV and then every 0.5, on the 3×2×2 mesh, from just under the gap, before any shift.

```
  frequency dependent IMAGINARY DIELECTRIC FUNCTION (independent particle, no local field effects) density-density
     E(ev)      X         Y         Z
    2.100000    0.000033    0.000026    0.000001
    2.200000    0.001622    0.001369    0.000234
    2.300000    0.011213    0.014802    0.011104
    2.400000    0.014212    0.071397    0.095443
    2.500000    0.029822    0.155641    0.173544
    2.600000    0.133768    0.235592    0.126423
    2.700000    0.453935    0.221315    0.167552
    2.800000    0.824808    0.175215    0.339220
    2.900000    1.174387    0.373907    0.832227
    3.000000    1.414632    0.685228    1.593993
    3.100000    2.295286    1.031606    2.733037
    3.200000    3.058329    1.279592    3.334342
    3.300000    3.147976    1.757180    2.954259
    3.400000    2.603917    2.223324    2.373058
    3.500000    1.471868    2.061761    1.814895
    3.600000    0.972964    2.070699    2.081091
    3.700000    1.490490    2.677040    2.927682
    3.800000    1.800551    2.654852    2.596868
    3.900000    2.108889    2.576222    2.573567
    4.000000    2.210016    2.541367    3.059198
    4.100000    2.365025    2.507048    3.235597
    4.200000    2.171877    2.260731    2.807624
    4.300000    1.881698    1.897436    2.382051
    4.400000    1.874500    1.826146    2.186331
    4.500000    1.977173    1.946966    2.364434
    4.600000    2.191082    1.923020    2.543621
    4.700000    2.633496    2.034488    2.480759
    4.800000    3.241959    2.425336    2.634513
    4.900000    3.400266    2.676372    2.804819
    5.000000    2.998566    2.825529    3.293382
    5.100000    3.064195    3.025150    3.763999
    5.200000    3.251565    3.490088    3.636960
    5.300000    3.266752    3.778482    3.389558
    5.400000    3.073745    3.995620    3.363426
    5.500000    3.149959    4.005510    3.363486
    5.600000    3.181653    3.924902    3.336570
    5.700000    3.185336    4.251409    3.540718
    5.800000    2.960626    4.320301    3.608968
    5.900000    2.788678    3.986867    3.707953
    6.000000    2.821455    3.814657    3.849018
    6.100000    2.793007    3.865056    3.644519
    6.200000    2.809808    3.712619    3.180455
    6.300000    2.894884    3.446866    2.943336
    6.400000    2.923721    3.382803    2.951350
    6.500000    2.841470    3.472951    2.938224
    6.600000    2.781043    3.705286    3.199949
    6.700000    2.991106    3.808803    3.369328
    6.800000    3.174893    3.624856    3.390852
    6.900000    3.478685    3.339184    3.373791
    7.000000    3.603366    3.446503    3.379358
    7.100000    3.522654    3.601161    3.543254
    7.200000    3.409901    3.873228    3.697049
    7.300000    3.517103    4.199313    3.723252
    7.400000    3.619028    4.275515    3.697690
    7.500000    3.694712    4.070647    3.824621
    7.600000    3.846750    3.831544    3.755476
    7.700000    3.784646    3.717611    3.673067
    7.800000    3.667388    3.770253    3.637139
    7.900000    3.504341    3.747619    3.638330
    8.000000    3.454068    3.703661    3.650958
    8.100000    3.430939    3.952216    3.640633
    8.200000    3.494512    3.932979    3.590601
    8.300000    3.641918    3.831089    3.554077
    8.400000    3.702925    3.865783    3.511022
    8.500000    3.668360    3.768879    3.249177
    8.600000    3.616171    3.729975    3.214913
    8.700000    3.538119    3.720471    3.156257
    8.800000    3.497350    3.665025    3.061097
    8.900000    3.576967    3.595496    3.021351
    9.000000    3.627394    3.504245    3.083418
    9.100000    3.571972    3.334263    3.141737
    9.200000    3.504719    3.345307    3.098901
    9.300000    3.457237    3.407885    3.085247
    9.400000    3.478718    3.417404    3.119929
    9.500000    3.544681    3.360683    3.186643
    9.600000    3.653714    3.349218    3.292828
    9.700000    3.645282    3.362159    3.365974
    9.800000    3.618060    3.315845    3.295280
    9.900000    3.681188    3.241328    3.185907
   10.000000    3.736340    3.303863    3.185953
   10.100000    3.645031    3.270559    3.251793
   10.200000    3.606788    3.144962    3.412251
   10.300000    3.561955    3.091260    3.450865
   10.400000    3.603372    3.132852    3.379014
   10.500000    3.628466    3.142881    3.387352
   10.600000    3.522378    3.146361    3.344072
   10.700000    3.497508    3.137920    3.305228
   10.800000    3.478607    3.046515    3.224891
   10.900000    3.342719    3.049021    3.144063
   11.000000    3.220460    2.963491    3.038105
   11.100000    3.159068    2.750945    2.987096
   11.200000    3.113498    2.811717    3.134092
   11.300000    3.052885    2.844327    3.182440
   11.400000    3.018752    2.800915    3.146828
   11.500000    2.922459    2.795641    3.077141
   11.600000    2.715222    2.796190    2.987285
   11.700000    2.595494    2.782607    2.933712
   11.800000    2.606550    2.764511    2.835983
   11.900000    2.619460    2.684653    2.818690
   12.000000    2.547512    2.666616    2.880758
   12.100000    2.444793    2.714905    2.850657
   12.200000    2.425040    2.714555    2.784348
   12.300000    2.471050    2.810274    2.696397
   12.500000    2.488368    2.804253    2.691754
   13.000000    2.403045    2.624884    2.470126
   13.500000    2.185464    2.381007    2.197447
   14.000000    1.882247    1.881692    2.013947
   14.500000    1.652536    1.622094    1.667126
   15.000000    1.475423    1.402901    1.459984
   15.500000    1.306914    1.244907    1.321848
   16.000000    1.234425    1.052808    1.095898
   16.500000    1.112460    0.948337    1.014895
   17.000000    1.034794    0.913282    0.936641
   17.500000    0.933318    0.800096    0.797665
   18.000000    0.829190    0.802077    0.804828
   18.500000    0.791841    0.732799    0.724230
   19.000000    0.740151    0.715681    0.717184
   19.500000    0.652280    0.602980    0.645550
   20.000000    0.553659    0.565909    0.547143
   20.500000    0.504054    0.512383    0.498120
   21.000000    0.457082    0.457283    0.467258
   21.500000    0.417556    0.431652    0.434578
   22.000000    0.366230    0.364433    0.384311
   22.500000    0.331424    0.322080    0.316018
```

Every transition under 30 eV was moved up by the 0.728 eV that brings the gap to HSE06's, with its dipole kept, and ε₁ was found again. That takes the mean static permittivity from 4.25 to 3.92, with principal values from 3.84 to 4.00.

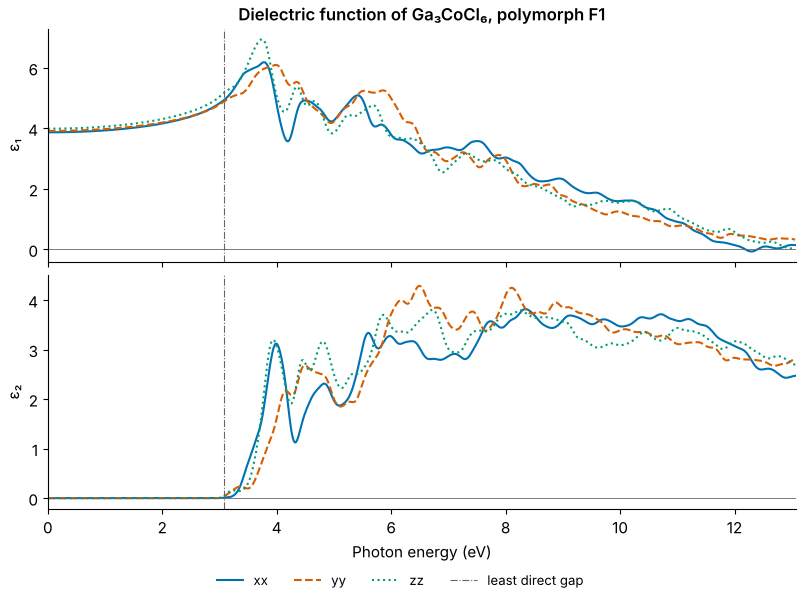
The real (top) and imaginary (bottom) diagonal parts of the dielectric tensor from independent transitions in r²SCAN+rVV10+U, moved up by 0.73 eV to HSE06's gap, smoothed by 0.05 eV.

The table gives the tensor that results, in the axes above, each value as a mean over 0.02 eV. The complex index is n + ik = √ε, the absorption coefficient is α = 4πk/λ, and the reflectance face on is |(√ε − 1)/(√ε + 1)|². In the table n, k and α are those of the mean of the tensor's diagonal, and R is the mean over its three principal polarisations.

| Energy (eV) | ε₁ xx | ε₁ yy | ε₁ zz | ε₁ xy | ε₁ xz | ε₁ yz | ε₂ xx | ε₂ yy | ε₂ zz | ε₂ xy | ε₂ xz | ε₂ yz | n | k | α (1/µm) | R (%) |
| --- | --- | --- | --- | --- | --- | --- | --- | --- | --- | --- | --- | --- | --- | --- | --- | --- |
| 0.0 | 3.87 | 3.92 | 3.99 | -0.05 | -0.01 | 0.02 | 0.00 | 0.00 | 0.00 | 0.00 | 0.00 | 0.00 | 1.981 | 0.000 | 0.00 | 10.8 |
| 0.5 | 3.88 | 3.93 | 4.01 | -0.05 | -0.01 | 0.02 | 0.00 | 0.00 | 0.00 | 0.00 | 0.00 | 0.00 | 1.985 | 0.000 | 0.00 | 10.9 |
| 1.0 | 3.93 | 3.98 | 4.06 | -0.05 | -0.01 | 0.02 | 0.00 | 0.00 | 0.00 | 0.00 | 0.00 | 0.00 | 1.997 | 0.000 | 0.00 | 11.1 |
| 1.5 | 4.02 | 4.06 | 4.15 | -0.05 | -0.01 | 0.02 | 0.00 | 0.00 | 0.00 | 0.00 | 0.00 | 0.00 | 2.019 | 0.000 | 0.00 | 11.4 |
| 2.0 | 4.16 | 4.19 | 4.31 | -0.05 | -0.01 | 0.01 | 0.00 | 0.00 | 0.00 | 0.00 | 0.00 | 0.00 | 2.054 | 0.000 | 0.00 | 11.9 |
| 2.1 | 4.20 | 4.23 | 4.35 | -0.05 | -0.01 | 0.01 | 0.00 | 0.00 | 0.00 | 0.00 | 0.00 | 0.00 | 2.063 | 0.000 | 0.00 | 12.0 |
| 2.2 | 4.24 | 4.26 | 4.39 | -0.06 | -0.01 | 0.01 | 0.00 | 0.00 | 0.00 | 0.00 | 0.00 | 0.00 | 2.073 | 0.000 | 0.00 | 12.2 |
| 2.3 | 4.28 | 4.30 | 4.44 | -0.06 | -0.01 | 0.00 | 0.00 | 0.00 | 0.00 | 0.00 | 0.00 | 0.00 | 2.084 | 0.000 | 0.00 | 12.4 |
| 2.4 | 4.33 | 4.35 | 4.49 | -0.06 | -0.01 | 0.00 | 0.00 | 0.00 | 0.00 | 0.00 | 0.00 | 0.00 | 2.096 | 0.000 | 0.00 | 12.5 |
| 2.5 | 4.39 | 4.40 | 4.56 | -0.06 | -0.01 | 0.00 | 0.00 | 0.00 | 0.00 | 0.00 | 0.00 | 0.00 | 2.109 | 0.000 | 0.00 | 12.7 |
| 2.6 | 4.45 | 4.46 | 4.62 | -0.06 | 0.00 | -0.01 | 0.00 | 0.00 | 0.00 | 0.00 | 0.00 | 0.00 | 2.124 | 0.000 | 0.00 | 12.9 |
| 2.7 | 4.52 | 4.52 | 4.70 | -0.06 | 0.00 | -0.02 | 0.00 | 0.00 | 0.00 | 0.00 | 0.00 | 0.00 | 2.140 | 0.000 | 0.00 | 13.2 |
| 2.8 | 4.61 | 4.59 | 4.79 | -0.07 | 0.00 | -0.03 | 0.00 | 0.00 | 0.00 | 0.00 | 0.00 | 0.00 | 2.160 | 0.000 | 0.00 | 13.5 |
| 2.9 | 4.71 | 4.68 | 4.90 | -0.07 | 0.00 | -0.04 | 0.00 | 0.00 | 0.00 | 0.00 | 0.00 | 0.00 | 2.182 | 0.000 | 0.00 | 13.8 |
| 3.0 | 4.83 | 4.79 | 5.04 | -0.08 | 0.00 | -0.07 | 0.00 | 0.00 | 0.00 | 0.00 | 0.00 | 0.00 | 2.210 | 0.000 | 0.00 | 14.2 |
| 3.1 | 4.96 | 4.92 | 5.22 | -0.07 | 0.00 | -0.12 | 0.01 | 0.05 | 0.06 | -0.01 | -0.01 | -0.04 | 2.244 | 0.009 | 0.28 | 14.7 |
| 3.2 | 5.16 | 5.03 | 5.32 | -0.09 | 0.01 | -0.08 | 0.02 | 0.13 | 0.17 | -0.01 | -0.01 | -0.13 | 2.274 | 0.023 | 0.76 | 15.2 |
| 3.3 | 5.44 | 5.11 | 5.44 | -0.10 | 0.04 | -0.02 | 0.09 | 0.22 | 0.14 | -0.06 | -0.02 | -0.10 | 2.309 | 0.033 | 1.10 | 15.7 |
| 3.4 | 5.78 | 5.14 | 5.73 | -0.01 | 0.09 | -0.06 | 0.33 | 0.24 | 0.15 | -0.06 | 0.01 | -0.07 | 2.357 | 0.051 | 1.76 | 16.3 |
| 3.5 | 5.90 | 5.33 | 6.13 | 0.00 | 0.09 | -0.11 | 0.74 | 0.17 | 0.27 | 0.03 | 0.07 | -0.07 | 2.407 | 0.081 | 2.88 | 17.1 |
| 3.6 | 6.02 | 5.67 | 6.61 | -0.06 | 0.08 | -0.23 | 1.05 | 0.29 | 0.66 | 0.09 | 0.14 | -0.12 | 2.474 | 0.135 | 4.92 | 18.1 |
| 3.7 | 6.05 | 5.89 | 6.94 | -0.16 | -0.01 | -0.31 | 1.35 | 0.60 | 1.34 | 0.06 | 0.19 | -0.33 | 2.518 | 0.217 | 8.16 | 18.9 |
| 3.8 | 6.27 | 6.00 | 6.95 | -0.19 | -0.07 | -0.25 | 2.00 | 0.92 | 2.37 | 0.04 | 0.19 | -0.69 | 2.555 | 0.346 | 13.32 | 20.0 |
| 3.9 | 5.82 | 6.03 | 6.02 | -0.32 | -0.19 | 0.31 | 2.83 | 1.20 | 3.28 | -0.01 | 0.20 | -0.95 | 2.489 | 0.490 | 19.37 | 20.2 |
| 4.0 | 4.74 | 6.15 | 5.00 | -0.45 | -0.36 | 0.79 | 3.24 | 1.58 | 3.10 | -0.22 | 0.04 | -0.53 | 2.368 | 0.558 | 22.61 | 19.2 |
| 4.1 | 3.91 | 5.88 | 4.50 | -0.25 | -0.26 | 0.76 | 2.78 | 2.15 | 2.59 | -0.75 | -0.22 | -0.07 | 2.252 | 0.556 | 23.12 | 17.3 |
| 4.2 | 3.40 | 5.39 | 4.62 | 0.51 | -0.08 | 0.47 | 1.86 | 2.16 | 1.92 | -0.64 | -0.28 | 0.14 | 2.164 | 0.458 | 19.51 | 15.4 |
| 4.3 | 4.13 | 5.49 | 5.32 | 0.61 | 0.12 | 0.26 | 0.99 | 2.01 | 1.90 | -0.04 | -0.31 | -0.04 | 2.261 | 0.361 | 15.74 | 15.9 |
| 4.4 | 4.89 | 5.55 | 5.38 | 0.34 | 0.32 | 0.58 | 1.33 | 2.53 | 2.78 | 0.23 | -0.15 | -0.20 | 2.344 | 0.472 | 21.03 | 17.9 |
| 4.5 | 4.92 | 4.98 | 4.66 | 0.10 | 0.30 | 0.68 | 1.75 | 2.72 | 2.74 | 0.16 | 0.08 | 0.33 | 2.266 | 0.531 | 24.22 | 17.2 |
| 4.6 | 4.89 | 4.76 | 4.87 | 0.20 | 0.25 | 0.22 | 2.02 | 2.57 | 2.50 | 0.02 | 0.15 | 0.34 | 2.261 | 0.522 | 24.35 | 17.1 |
| 4.7 | 4.71 | 4.60 | 4.92 | 0.36 | 0.27 | 0.36 | 2.18 | 2.54 | 2.92 | 0.23 | 0.30 | 0.14 | 2.250 | 0.566 | 26.95 | 17.2 |
| 4.8 | 4.57 | 4.46 | 4.44 | 0.16 | 0.05 | 0.35 | 2.33 | 2.51 | 3.24 | 0.54 | 0.50 | 0.41 | 2.205 | 0.610 | 29.68 | 17.2 |
| 4.9 | 4.23 | 4.18 | 3.87 | -0.21 | -0.19 | 0.13 | 2.27 | 2.38 | 2.97 | 0.45 | 0.43 | 0.42 | 2.111 | 0.602 | 29.89 | 16.1 |
| 5.0 | 4.23 | 4.19 | 3.82 | -0.20 | -0.37 | 0.02 | 1.94 | 1.97 | 2.47 | 0.21 | 0.35 | 0.39 | 2.084 | 0.510 | 25.84 | 14.9 |
| 5.1 | 4.49 | 4.48 | 4.07 | -0.15 | -0.48 | -0.15 | 1.84 | 1.83 | 2.20 | 0.28 | 0.06 | 0.26 | 2.135 | 0.458 | 23.70 | 15.1 |
| 5.2 | 4.71 | 4.71 | 4.43 | -0.35 | -0.25 | -0.04 | 1.93 | 1.91 | 2.27 | 0.24 | -0.13 | 0.08 | 2.198 | 0.463 | 24.41 | 15.9 |
| 5.3 | 4.96 | 4.75 | 4.43 | -0.29 | -0.17 | -0.01 | 2.11 | 1.95 | 2.54 | 0.00 | -0.02 | 0.16 | 2.226 | 0.494 | 26.56 | 16.4 |
| 5.4 | 5.12 | 5.07 | 4.40 | -0.12 | -0.21 | -0.10 | 2.51 | 1.94 | 2.49 | 0.06 | -0.06 | 0.09 | 2.264 | 0.511 | 27.96 | 17.1 |
| 5.5 | 5.02 | 5.27 | 4.57 | -0.19 | -0.15 | -0.03 | 3.08 | 2.34 | 2.59 | 0.18 | -0.16 | 0.01 | 2.300 | 0.580 | 32.32 | 18.1 |
| 5.6 | 4.42 | 5.22 | 4.67 | -0.28 | -0.03 | -0.04 | 3.43 | 2.62 | 2.75 | 0.08 | -0.17 | 0.02 | 2.277 | 0.644 | 36.53 | 18.4 |
| 5.7 | 3.99 | 5.16 | 4.82 | -0.14 | 0.10 | -0.04 | 3.11 | 2.79 | 3.13 | 0.05 | -0.09 | -0.08 | 2.259 | 0.666 | 38.49 | 18.4 |
| 5.8 | 4.16 | 5.23 | 4.50 | -0.15 | 0.16 | 0.13 | 2.99 | 2.95 | 3.68 | 0.29 | 0.05 | -0.13 | 2.265 | 0.708 | 41.62 | 18.9 |
| 5.9 | 4.07 | 5.28 | 3.93 | -0.45 | 0.12 | 0.19 | 3.23 | 3.35 | 3.71 | 0.32 | 0.28 | 0.05 | 2.239 | 0.766 | 45.83 | 19.3 |
| 6.0 | 3.78 | 4.98 | 3.69 | -0.58 | -0.13 | 0.00 | 3.31 | 3.74 | 3.45 | 0.11 | 0.38 | 0.05 | 2.188 | 0.800 | 48.62 | 19.1 |
| 6.1 | 3.61 | 4.70 | 3.72 | -0.56 | -0.31 | 0.06 | 3.11 | 3.94 | 3.34 | -0.03 | 0.30 | -0.13 | 2.157 | 0.803 | 49.66 | 18.7 |
| 6.2 | 3.64 | 4.29 | 3.65 | -0.54 | -0.47 | 0.17 | 3.13 | 4.03 | 3.38 | -0.07 | 0.20 | -0.11 | 2.130 | 0.824 | 51.81 | 18.7 |
| 6.3 | 3.51 | 4.19 | 3.65 | -0.65 | -0.51 | 0.22 | 3.16 | 3.86 | 3.32 | -0.17 | -0.01 | -0.14 | 2.110 | 0.817 | 52.17 | 18.4 |
| 6.4 | 3.36 | 4.15 | 3.67 | -0.58 | -0.48 | 0.41 | 3.19 | 4.15 | 3.47 | -0.42 | -0.16 | -0.17 | 2.111 | 0.854 | 55.37 | 18.8 |
| 6.5 | 3.15 | 3.69 | 3.53 | -0.37 | -0.34 | 0.60 | 3.04 | 4.34 | 3.59 | -0.48 | -0.26 | 0.12 | 2.060 | 0.887 | 58.46 | 18.7 |
| 6.6 | 3.19 | 3.24 | 3.39 | -0.26 | -0.32 | 0.39 | 2.82 | 4.10 | 3.69 | -0.42 | -0.26 | 0.40 | 2.011 | 0.879 | 58.80 | 18.1 |
| 6.7 | 3.30 | 3.23 | 3.15 | -0.22 | -0.22 | 0.18 | 2.81 | 3.83 | 3.82 | -0.37 | -0.38 | 0.33 | 1.998 | 0.873 | 59.27 | 17.9 |
| 6.8 | 3.28 | 3.20 | 2.70 | -0.27 | -0.07 | 0.16 | 2.81 | 3.86 | 3.75 | -0.30 | -0.31 | 0.27 | 1.961 | 0.885 | 60.99 | 17.9 |
| 6.9 | 3.35 | 2.95 | 2.50 | -0.35 | -0.09 | 0.12 | 2.79 | 3.80 | 3.30 | -0.41 | -0.21 | 0.19 | 1.916 | 0.860 | 60.17 | 17.1 |
| 7.0 | 3.38 | 2.91 | 2.68 | -0.28 | -0.14 | 0.26 | 2.87 | 3.50 | 2.97 | -0.50 | -0.25 | 0.14 | 1.912 | 0.815 | 57.81 | 16.3 |
| 7.1 | 3.32 | 3.02 | 2.89 | -0.23 | -0.08 | 0.35 | 2.92 | 3.41 | 2.95 | -0.59 | -0.31 | 0.28 | 1.929 | 0.803 | 57.75 | 16.3 |
| 7.2 | 3.26 | 3.20 | 3.03 | -0.09 | -0.03 | 0.31 | 2.88 | 3.41 | 2.92 | -0.64 | -0.29 | 0.45 | 1.945 | 0.789 | 57.55 | 16.2 |
| 7.3 | 3.38 | 3.21 | 3.21 | 0.02 | -0.01 | 0.18 | 2.77 | 3.65 | 3.12 | -0.61 | -0.33 | 0.57 | 1.979 | 0.805 | 59.52 | 16.8 |
| 7.4 | 3.56 | 3.01 | 3.12 | 0.10 | 0.09 | -0.03 | 2.93 | 3.79 | 3.34 | -0.61 | -0.31 | 0.59 | 1.986 | 0.844 | 63.27 | 17.6 |
| 7.5 | 3.58 | 2.71 | 2.98 | 0.26 | 0.11 | -0.18 | 3.12 | 3.71 | 3.39 | -0.52 | -0.26 | 0.43 | 1.962 | 0.869 | 66.08 | 17.9 |
| 7.6 | 3.56 | 2.73 | 2.90 | 0.24 | 0.20 | -0.09 | 3.39 | 3.37 | 3.38 | -0.32 | -0.26 | 0.28 | 1.952 | 0.865 | 66.66 | 17.6 |
| 7.7 | 3.30 | 3.00 | 2.92 | 0.11 | 0.24 | -0.01 | 3.59 | 3.40 | 3.35 | -0.34 | -0.10 | 0.37 | 1.961 | 0.879 | 68.57 | 17.8 |
| 7.8 | 3.05 | 3.08 | 2.97 | 0.12 | 0.15 | -0.11 | 3.55 | 3.55 | 3.49 | -0.42 | -0.02 | 0.45 | 1.960 | 0.901 | 71.22 | 18.2 |
| 7.9 | 2.99 | 3.14 | 2.86 | 0.21 | 0.09 | -0.23 | 3.43 | 3.78 | 3.67 | -0.46 | -0.03 | 0.40 | 1.962 | 0.924 | 73.97 | 18.6 |
| 8.0 | 3.07 | 2.99 | 2.67 | 0.30 | 0.09 | -0.32 | 3.47 | 4.12 | 3.74 | -0.44 | -0.07 | 0.33 | 1.959 | 0.964 | 78.20 | 19.2 |
| 8.1 | 2.95 | 2.59 | 2.55 | 0.42 | 0.13 | -0.33 | 3.62 | 4.28 | 3.69 | -0.38 | -0.02 | 0.13 | 1.925 | 1.004 | 82.42 | 19.7 |
| 8.2 | 2.90 | 2.22 | 2.49 | 0.46 | 0.07 | -0.17 | 3.65 | 4.16 | 3.79 | -0.23 | 0.07 | 0.07 | 1.892 | 1.021 | 84.85 | 19.8 |
| 8.3 | 2.75 | 2.07 | 2.26 | 0.42 | -0.03 | -0.10 | 3.83 | 3.90 | 3.79 | -0.11 | 0.03 | 0.12 | 1.853 | 1.036 | 87.18 | 19.7 |
| 8.4 | 2.48 | 2.10 | 2.15 | 0.33 | -0.04 | -0.06 | 3.80 | 3.73 | 3.70 | -0.03 | 0.00 | 0.17 | 1.818 | 1.030 | 87.68 | 19.3 |
| 8.5 | 2.32 | 2.18 | 2.10 | 0.26 | -0.09 | -0.07 | 3.71 | 3.73 | 3.64 | -0.03 | -0.05 | 0.28 | 1.802 | 1.024 | 88.18 | 19.0 |
| 8.6 | 2.24 | 2.10 | 2.06 | 0.23 | -0.09 | -0.20 | 3.55 | 3.78 | 3.65 | -0.03 | -0.10 | 0.32 | 1.784 | 1.025 | 89.35 | 19.0 |
| 8.7 | 2.25 | 2.12 | 1.96 | 0.19 | -0.08 | -0.31 | 3.47 | 3.69 | 3.66 | -0.02 | -0.20 | 0.25 | 1.774 | 1.018 | 89.75 | 18.8 |
| 8.8 | 2.29 | 2.16 | 1.86 | 0.12 | 0.08 | -0.32 | 3.42 | 3.89 | 3.63 | -0.06 | -0.25 | 0.14 | 1.776 | 1.026 | 91.54 | 19.0 |
| 8.9 | 2.34 | 1.86 | 1.74 | 0.14 | 0.17 | -0.28 | 3.47 | 3.98 | 3.61 | -0.16 | -0.13 | 0.05 | 1.756 | 1.050 | 94.70 | 19.4 |
| 9.0 | 2.34 | 1.78 | 1.68 | 0.22 | 0.15 | -0.16 | 3.59 | 3.82 | 3.54 | -0.18 | -0.02 | 0.06 | 1.742 | 1.049 | 95.68 | 19.3 |
| 9.1 | 2.18 | 1.70 | 1.51 | 0.27 | 0.05 | -0.22 | 3.70 | 3.88 | 3.56 | -0.14 | 0.05 | 0.17 | 1.721 | 1.079 | 99.53 | 19.8 |
| 9.2 | 2.03 | 1.55 | 1.39 | 0.29 | -0.01 | -0.33 | 3.67 | 3.79 | 3.31 | -0.13 | -0.02 | 0.09 | 1.676 | 1.072 | 99.93 | 19.5 |
| 9.3 | 1.93 | 1.52 | 1.50 | 0.36 | -0.03 | -0.29 | 3.64 | 3.73 | 3.21 | -0.09 | -0.03 | -0.01 | 1.665 | 1.059 | 99.80 | 19.2 |
| 9.4 | 1.86 | 1.45 | 1.46 | 0.38 | -0.05 | -0.26 | 3.57 | 3.72 | 3.19 | 0.04 | -0.09 | -0.06 | 1.647 | 1.060 | 100.99 | 19.1 |
| 9.5 | 1.86 | 1.34 | 1.47 | 0.31 | -0.01 | -0.18 | 3.50 | 3.69 | 3.09 | 0.12 | -0.15 | -0.10 | 1.631 | 1.050 | 101.13 | 18.8 |
| 9.6 | 1.89 | 1.26 | 1.54 | 0.21 | 0.05 | -0.11 | 3.55 | 3.61 | 3.03 | 0.17 | -0.16 | -0.04 | 1.628 | 1.043 | 101.46 | 18.6 |
| 9.7 | 1.78 | 1.17 | 1.61 | 0.13 | 0.11 | -0.15 | 3.63 | 3.54 | 3.06 | 0.09 | -0.13 | 0.01 | 1.620 | 1.052 | 103.38 | 18.8 |
| 9.8 | 1.66 | 1.15 | 1.60 | 0.20 | 0.12 | -0.18 | 3.59 | 3.37 | 3.12 | 0.07 | -0.06 | -0.01 | 1.604 | 1.048 | 104.09 | 18.7 |
| 9.9 | 1.59 | 1.25 | 1.53 | 0.14 | 0.09 | -0.21 | 3.53 | 3.33 | 3.12 | 0.15 | -0.04 | -0.04 | 1.596 | 1.043 | 104.62 | 18.5 |
| 10.0 | 1.60 | 1.25 | 1.56 | 0.08 | 0.08 | -0.20 | 3.46 | 3.39 | 3.08 | 0.09 | -0.05 | -0.12 | 1.595 | 1.037 | 105.10 | 18.3 |
| 10.1 | 1.61 | 1.18 | 1.58 | 0.07 | 0.11 | -0.11 | 3.48 | 3.42 | 3.11 | 0.07 | -0.02 | -0.17 | 1.597 | 1.044 | 106.89 | 18.5 |
| 10.2 | 1.62 | 1.11 | 1.60 | 0.09 | 0.05 | 0.00 | 3.51 | 3.38 | 3.16 | 0.00 | 0.05 | -0.14 | 1.595 | 1.050 | 108.53 | 18.6 |
| 10.3 | 1.58 | 1.10 | 1.59 | 0.16 | -0.02 | 0.01 | 3.62 | 3.35 | 3.26 | 0.04 | 0.00 | -0.05 | 1.599 | 1.066 | 111.25 | 19.0 |
| 10.4 | 1.42 | 1.05 | 1.46 | 0.12 | -0.02 | 0.01 | 3.66 | 3.37 | 3.36 | 0.09 | -0.05 | -0.04 | 1.584 | 1.094 | 115.30 | 19.6 |
| 10.5 | 1.35 | 0.95 | 1.29 | 0.08 | 0.00 | 0.03 | 3.62 | 3.34 | 3.33 | 0.09 | -0.10 | 0.03 | 1.554 | 1.103 | 117.40 | 19.7 |
| 10.6 | 1.33 | 0.93 | 1.25 | 0.06 | 0.04 | -0.04 | 3.65 | 3.25 | 3.21 | 0.03 | -0.10 | 0.06 | 1.539 | 1.096 | 117.71 | 19.5 |
| 10.7 | 1.20 | 0.94 | 1.29 | 0.09 | 0.05 | -0.03 | 3.73 | 3.28 | 3.18 | 0.03 | -0.11 | 0.03 | 1.537 | 1.104 | 119.72 | 19.7 |
| 10.8 | 1.03 | 0.82 | 1.35 | 0.09 | 0.09 | -0.02 | 3.67 | 3.29 | 3.21 | 0.04 | -0.08 | 0.09 | 1.520 | 1.116 | 122.21 | 20.0 |
| 10.9 | 0.97 | 0.75 | 1.33 | 0.10 | 0.07 | -0.12 | 3.61 | 3.18 | 3.37 | 0.02 | -0.08 | 0.14 | 1.509 | 1.122 | 124.00 | 20.2 |
| 11.0 | 0.90 | 0.77 | 1.14 | 0.17 | 0.12 | -0.23 | 3.58 | 3.10 | 3.46 | 0.04 | -0.08 | 0.05 | 1.490 | 1.133 | 126.35 | 20.4 |
| 11.1 | 0.88 | 0.80 | 1.01 | 0.15 | 0.13 | -0.15 | 3.58 | 3.12 | 3.39 | 0.13 | 0.00 | -0.07 | 1.480 | 1.137 | 127.87 | 20.5 |
| 11.2 | 0.75 | 0.76 | 0.95 | 0.07 | 0.02 | -0.09 | 3.63 | 3.14 | 3.38 | 0.16 | 0.03 | -0.02 | 1.467 | 1.154 | 131.04 | 20.9 |
| 11.3 | 0.60 | 0.71 | 0.83 | 0.02 | -0.02 | -0.10 | 3.56 | 3.15 | 3.36 | 0.11 | -0.08 | 0.00 | 1.439 | 1.166 | 133.52 | 21.2 |
| 11.4 | 0.55 | 0.62 | 0.74 | 0.01 | 0.06 | -0.13 | 3.50 | 3.16 | 3.33 | 0.08 | -0.15 | -0.01 | 1.418 | 1.173 | 135.55 | 21.5 |
| 11.5 | 0.43 | 0.53 | 0.64 | 0.02 | 0.15 | -0.12 | 3.49 | 3.07 | 3.25 | 0.05 | -0.12 | -0.04 | 1.386 | 1.178 | 137.36 | 21.7 |
| 11.6 | 0.28 | 0.53 | 0.60 | 0.05 | 0.16 | -0.11 | 3.39 | 3.04 | 3.16 | 0.06 | -0.04 | -0.02 | 1.361 | 1.175 | 138.12 | 21.7 |
| 11.7 | 0.24 | 0.40 | 0.56 | 0.03 | 0.13 | -0.15 | 3.24 | 3.01 | 3.08 | 0.07 | -0.02 | -0.06 | 1.330 | 1.169 | 138.61 | 21.8 |
| 11.8 | 0.23 | 0.37 | 0.64 | 0.04 | 0.13 | -0.10 | 3.18 | 2.80 | 2.98 | 0.06 | -0.02 | -0.12 | 1.310 | 1.141 | 136.42 | 21.1 |
| 11.9 | 0.19 | 0.53 | 0.71 | 0.04 | 0.14 | -0.07 | 3.13 | 2.78 | 3.09 | 0.08 | 0.00 | -0.10 | 1.325 | 1.132 | 136.48 | 20.8 |
| 12.0 | 0.14 | 0.49 | 0.57 | 0.02 | 0.13 | -0.03 | 3.07 | 2.85 | 3.19 | 0.09 | 0.01 | -0.12 | 1.315 | 1.154 | 140.40 | 21.5 |
| 12.1 | 0.10 | 0.46 | 0.45 | -0.01 | 0.13 | 0.03 | 3.02 | 2.80 | 3.15 | 0.08 | 0.06 | -0.07 | 1.293 | 1.156 | 141.78 | 21.6 |
| 12.2 | -0.01 | 0.45 | 0.34 | 0.01 | 0.06 | -0.01 | 2.96 | 2.80 | 3.11 | 0.05 | 0.07 | -0.01 | 1.270 | 1.164 | 143.96 | 22.0 |
| 12.3 | -0.09 | 0.43 | 0.28 | -0.01 | 0.06 | -0.02 | 2.77 | 2.80 | 3.00 | 0.08 | 0.00 | -0.04 | 1.239 | 1.154 | 143.84 | 22.0 |
| 12.4 | 0.00 | 0.39 | 0.24 | -0.04 | 0.11 | 0.00 | 2.60 | 2.78 | 2.95 | 0.04 | 0.02 | -0.03 | 1.224 | 1.135 | 142.65 | 21.6 |
| 12.5 | 0.10 | 0.35 | 0.21 | -0.01 | 0.09 | 0.00 | 2.60 | 2.77 | 2.86 | 0.02 | 0.06 | -0.01 | 1.219 | 1.125 | 142.55 | 21.3 |
| 12.6 | 0.09 | 0.31 | 0.25 | 0.00 | 0.05 | -0.01 | 2.62 | 2.71 | 2.80 | 0.04 | 0.03 | 0.02 | 1.212 | 1.119 | 142.89 | 21.1 |
| 12.7 | 0.03 | 0.36 | 0.25 | -0.01 | 0.10 | -0.04 | 2.58 | 2.66 | 2.87 | 0.04 | 0.01 | 0.02 | 1.209 | 1.118 | 143.85 | 21.2 |
| 12.8 | 0.03 | 0.37 | 0.14 | -0.02 | 0.12 | -0.04 | 2.47 | 2.71 | 2.87 | 0.04 | 0.06 | 0.00 | 1.198 | 1.120 | 145.25 | 21.3 |
| 12.9 | 0.11 | 0.35 | 0.06 | -0.03 | 0.06 | -0.05 | 2.42 | 2.71 | 2.81 | 0.04 | 0.10 | 0.03 | 1.188 | 1.113 | 145.46 | 21.2 |
| 13.0 | 0.16 | 0.36 | 0.02 | -0.05 | 0.02 | -0.10 | 2.46 | 2.78 | 2.72 | 0.03 | 0.04 | 0.01 | 1.191 | 1.113 | 146.70 | 21.2 |
| 13.5 | 0.00 | -0.07 | -0.06 | 0.03 | -0.05 | -0.02 | 2.45 | 2.72 | 2.47 | -0.06 | 0.06 | 0.01 | 1.120 | 1.138 | 155.73 | 22.6 |
| 14.0 | -0.21 | -0.29 | -0.25 | 0.06 | 0.00 | -0.06 | 2.33 | 2.53 | 2.37 | -0.02 | 0.05 | 0.00 | 1.042 | 1.156 | 164.10 | 24.3 |
| 14.5 | -0.35 | -0.62 | -0.41 | 0.07 | 0.00 | -0.07 | 1.95 | 2.09 | 2.11 | 0.03 | -0.01 | -0.04 | 0.907 | 1.131 | 166.26 | 26.2 |
| 15.0 | -0.40 | -0.56 | -0.51 | 0.04 | -0.01 | -0.01 | 1.80 | 1.79 | 1.82 | 0.08 | 0.05 | -0.09 | 0.830 | 1.086 | 165.04 | 26.7 |
| 15.5 | -0.36 | -0.50 | -0.45 | 0.00 | -0.02 | 0.01 | 1.58 | 1.47 | 1.62 | 0.03 | 0.00 | -0.09 | 0.768 | 1.013 | 159.16 | 26.1 |
| 16.0 | -0.32 | -0.44 | -0.41 | 0.01 | 0.00 | 0.03 | 1.39 | 1.33 | 1.40 | 0.04 | 0.01 | -0.05 | 0.720 | 0.953 | 154.56 | 25.6 |
| 16.5 | -0.23 | -0.38 | -0.39 | 0.00 | 0.07 | -0.01 | 1.26 | 1.12 | 1.24 | -0.01 | 0.01 | -0.03 | 0.678 | 0.890 | 148.87 | 25.0 |
| 17.0 | -0.22 | -0.26 | -0.32 | 0.03 | 0.02 | 0.01 | 1.17 | 1.00 | 1.04 | 0.00 | 0.02 | -0.04 | 0.646 | 0.827 | 142.48 | 23.9 |
| 17.5 | -0.19 | -0.14 | -0.21 | 0.03 | 0.02 | 0.01 | 1.05 | 0.91 | 0.94 | 0.02 | 0.03 | -0.01 | 0.633 | 0.764 | 135.52 | 22.1 |
| 18.0 | -0.16 | -0.16 | -0.20 | 0.02 | -0.01 | 0.01 | 0.98 | 0.89 | 0.85 | 0.02 | 0.02 | -0.01 | 0.613 | 0.740 | 134.99 | 22.2 |
| 18.5 | -0.15 | -0.05 | -0.08 | 0.03 | -0.01 | 0.00 | 0.87 | 0.82 | 0.80 | 0.05 | 0.01 | 0.01 | 0.610 | 0.681 | 127.66 | 20.2 |
| 19.0 | -0.08 | -0.07 | -0.07 | 0.01 | -0.02 | -0.01 | 0.82 | 0.77 | 0.75 | 0.02 | 0.03 | -0.02 | 0.594 | 0.654 | 125.85 | 20.0 |
| 19.5 | -0.06 | -0.03 | -0.02 | 0.00 | -0.01 | 0.01 | 0.77 | 0.73 | 0.72 | 0.04 | 0.01 | -0.01 | 0.593 | 0.623 | 123.12 | 18.9 |
| 20.0 | -0.10 | -0.06 | -0.04 | -0.02 | 0.00 | 0.01 | 0.72 | 0.69 | 0.66 | 0.02 | 0.02 | -0.01 | 0.560 | 0.616 | 124.90 | 20.4 |
| 20.5 | -0.07 | 0.00 | -0.02 | 0.00 | -0.01 | 0.01 | 0.60 | 0.60 | 0.60 | 0.01 | 0.00 | -0.01 | 0.533 | 0.561 | 116.55 | 20.0 |
| 21.0 | -0.02 | 0.00 | 0.01 | -0.02 | -0.01 | 0.00 | 0.51 | 0.55 | 0.53 | 0.02 | 0.00 | -0.01 | 0.515 | 0.518 | 110.22 | 19.7 |
| 21.5 | 0.03 | 0.04 | 0.06 | -0.01 | 0.00 | 0.00 | 0.47 | 0.47 | 0.47 | 0.01 | 0.00 | 0.00 | 0.507 | 0.461 | 100.39 | 18.3 |
| 22.0 | 0.07 | 0.08 | 0.09 | -0.01 | 0.00 | 0.00 | 0.43 | 0.43 | 0.45 | 0.00 | 0.01 | -0.01 | 0.510 | 0.428 | 95.44 | 17.2 |
| 22.5 | 0.09 | 0.08 | 0.08 | 0.00 | -0.01 | 0.00 | 0.38 | 0.38 | 0.40 | 0.00 | 0.00 | 0.00 | 0.490 | 0.394 | 89.80 | 17.5 |
| 23.0 | 0.12 | 0.12 | 0.11 | -0.01 | 0.00 | 0.00 | 0.34 | 0.33 | 0.35 | 0.01 | 0.01 | 0.00 | 0.490 | 0.349 | 81.43 | 16.3 |

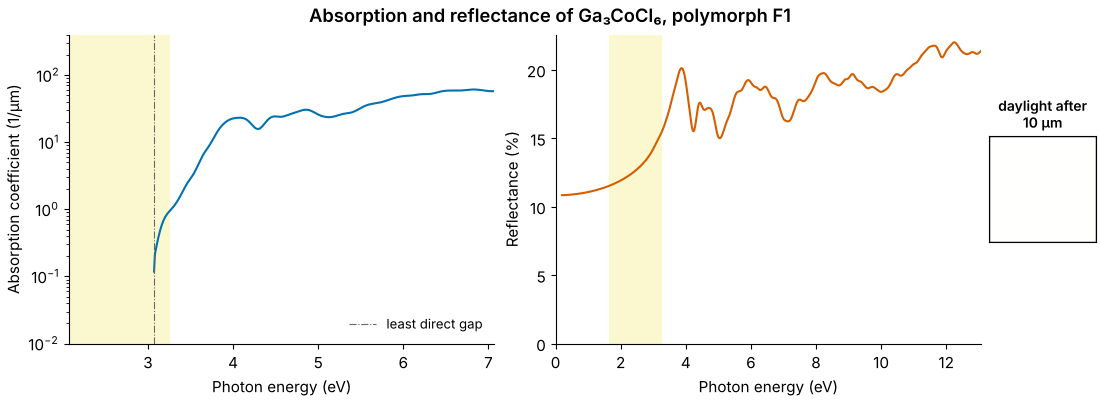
The absorption coefficient of the mean permittivity (left), and the reflectance face on as a mean over polarisations, smoothed by 0.05 eV (middle), moved up by 0.73 eV to HSE06's gap. Yellow marks the visible range. The square is the colour of daylight after 10 µm of the crystal, with no loss to reflection.

Daylight that has passed 10 µm of the crystal has the CIELAB coordinates L* 100, a* 0, b* 0, which is colourless. With no shift it has L* 90, a* 5, b* 144, which is yellow. Daylight and the eye are the CIE's standards, D65 and the observer of 1931. Excitons, which are left out, absorb below the gap, and so could colour it.

These are the most prominent peaks of the mean ε₂ between bands below 13 eV, after smoothing by 0.1 eV. The shares are those of the transitions within 0.25 eV of each, by the shells on which they start and end.

| Energy (eV) | ε₂ | Largest shares |
| --- | --- | --- |
| 4.02 | 2.47 | Co d → Co d 20%, Co d → Ga s 16% and Cl p → Ga s 11% |
| 4.78 | 2.57 | Co d → Co d 19%, Co d → Ga s 17% and Cl p → Co d 13% |
| 6.48 | 3.59 | Cl p → Ga s 18%, Co d → Ga s 17% and Cl p → Co d 13% |
| 8.18 | 3.85 | Cl p → Ga s 26%, Cl p → Ga p 13% and Cl p → Cl p 11% |


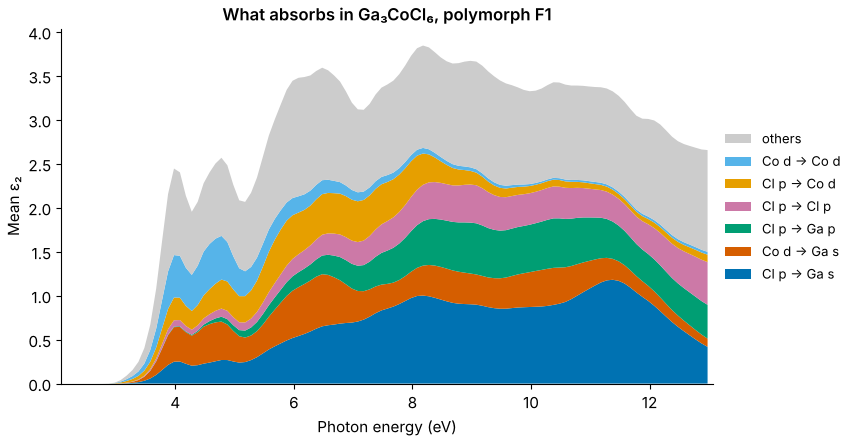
The mean ε₂, moved up by 0.73 eV to HSE06's gap, smoothed by 0.1 eV and split by the shells on which its transitions start and end. The shares are those at the coarser mesh's points, by the states' weights in the atoms' spheres.

#### Energy loss and films

A fast electron loses energy in proportion to −Im(1/ε), which peaks at a plasmon, where ε₁ passes through zero. A peak at which ε₁ stays far from zero comes from transitions between bands, and the main plasmon can lie above the range shown. Local fields, which are left out, move such peaks, and transitions above 30 eV count here only by their static part. The curve is highest near the end of its range, and isn't reliable there, since local fields can damp such a rise strongly and the calculated bands are running out.

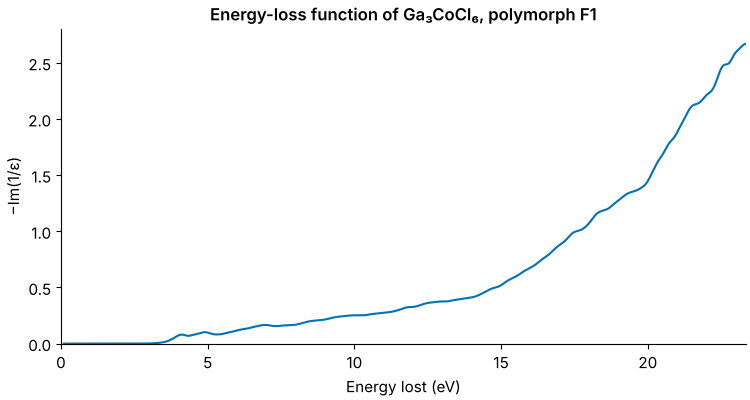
The loss function of the mean permittivity, as fast electrons would see it at small angles, moved up by 0.73 eV to HSE06's gap, smoothed by 0.1 eV.

A free-standing film of thickness d passes the share |(1 − r²) e^(iδ) / (1 − r² e^(2iδ))|² of the light, with r = (√ε − 1)/(√ε + 1) and δ = 2π √ε d/λ. The table gives it in %, for the mean permittivity.

| Wavelength (nm) | 50 nm | 200 nm | 1000 nm |
| --- | --- | --- | --- |
| 193 | 4.6 | 0.0 | 0.0 |
| 248 | 22.8 | 0.4 | 0.0 |
| 355 | 52.8 | 37.5 | 4.1 |
| 405 | 56.4 | 77.9 | 98.0 |
| 486 | 60.7 | 73.8 | 70.3 |
| 589 | 66.9 | 63.9 | 100.0 |
| 656 | 70.6 | 77.1 | 78.5 |
| 1064 | 85.0 | 78.3 | 79.7 |
| 1550 | 92.1 | 64.4 | 65.4 |
| 2500 | 96.8 | 72.1 | 66.3 |

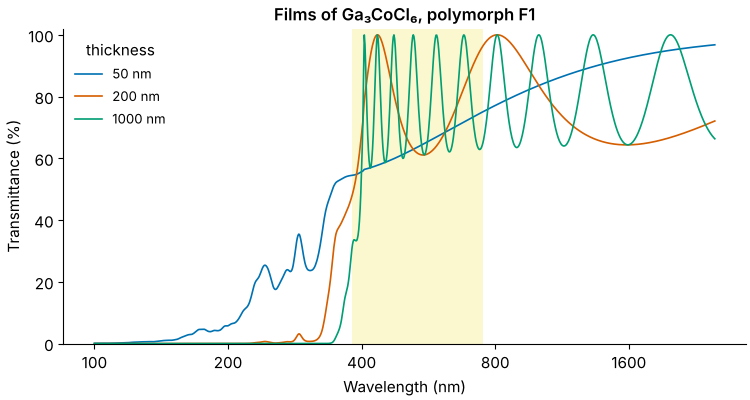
The transmittance of free-standing films of fine grains, with their interference fringes, moved up by 0.73 eV to HSE06's gap. Yellow marks the visible range.

#### Refractive index

Under the gap the principal indices are the roots of the tensor's eigenvalues, and the birefringence is the greatest less the least. The lattice's part, which lowers the index in the infrared, is left out.

| Wavelength (nm) | Least | Middle | Greatest | Mean | Birefringence |
| --- | --- | --- | --- | --- | --- |
| 486 | 2.089 | 2.117 | 2.142 | 2.116 | 0.053 |
| 589 | 2.039 | 2.066 | 2.086 | 2.064 | 0.047 |
| 656 | 2.021 | 2.047 | 2.066 | 2.045 | 0.045 |
| 1064 | 1.981 | 2.006 | 2.023 | 2.003 | 0.042 |
| 1550 | 1.969 | 1.994 | 2.010 | 1.991 | 0.041 |
| 2500 | 1.963 | 1.987 | 2.004 | 1.985 | 0.041 |
| 5000 | 1.960 | 1.984 | 2.001 | 1.982 | 0.041 |

The Abbe number is (n₅₈₉ − 1)/(n₄₈₆ − n₆₅₆) = 1.0635/0.07132 = 15. Infrared phonons and excitons, which are missing, would both lower it.

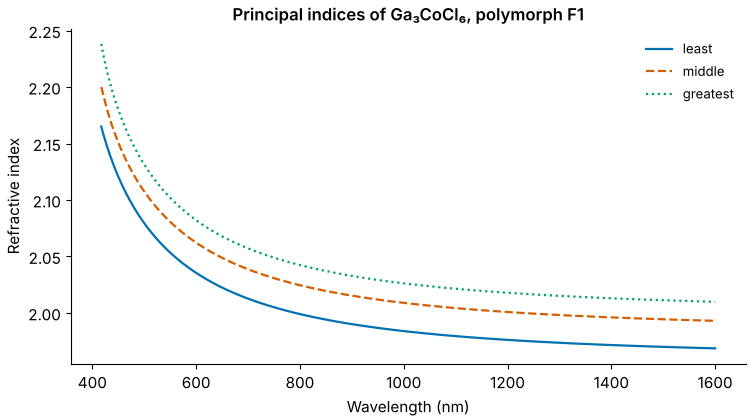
The three principal refractive indices where the crystal doesn't absorb by direct transitions, moved up by 0.73 eV to HSE06's gap. The lattice's part is left out.

Up to 2.30 eV the mean permittivity fits Sellmeier's form n² = 2.4466 + 1.4777 λ²/(λ² − 0.06402), with λ in µm, and misses by 2.0e-04 as a root mean square. From it come the group index, n − λ dn/dλ, and the dispersion of the group velocity, λ³/(2πc²) d²n/dλ². The lattice's part, which turns the dispersion negative in the infrared, is left out.

| Wavelength (nm) | Index | Group index | Dispersion (fs²/mm) |
| --- | --- | --- | --- |
| 589 | 2.064 | 2.262 | 789 |
| 656 | 2.045 | 2.193 | 625 |
| 1064 | 2.003 | 2.050 | 284 |
| 1550 | 1.991 | 2.012 | 178 |
| 2500 | 1.985 | 1.993 | 105 |

#### As a solar absorber

A film of thickness d with a mirror behind it absorbs the share 1 − exp(−2αd) of each energy in the standard spectrum AM1.5G (ASTM G173, 1000 W/m²), which gives its short-circuit current J. Its dark current is taken as the emission of a perfect absorber with its gap of 3.0714 eV, without spin–orbit coupling, at 300 K: J₀ = 2πq (kT)³ (x² + 2x + 2) exp(−x)/(h³c²) = 9.93e-46 mA/cm², with q the electron's charge and x the gap over kT. So a weak edge lowers the current, and isn't allowed to raise the open-circuit voltage, V = kT ln(J/J₀ + 1)/q. The efficiency is the greatest power on the diode's curve, J × V × the fill factor, over the sunlight's. All the sunlight above the gap would give 1.5 mA/cm² and 3.8%, which is Shockley and Queisser's limit. Defects, reflection and transport are left out.

| Thickness (nm) | J (mA/cm²) | Share of the light above the gap (%) | V (V) | Fill factor | Efficiency (%) |
| --- | --- | --- | --- | --- | --- |
| 50 | 0.33 | 22 | 2.650 | 0.946 | 0.8 |
| 100 | 0.51 | 34 | 2.661 | 0.946 | 1.3 |
| 200 | 0.72 | 48 | 2.670 | 0.946 | 1.8 |
| 500 | 1.03 | 69 | 2.680 | 0.946 | 2.6 |
| 1000 | 1.24 | 83 | 2.684 | 0.946 | 3.1 |
| 2000 | 1.38 | 92 | 2.687 | 0.946 | 3.5 |
| 5000 | 1.47 | 98 | 2.689 | 0.946 | 3.7 |

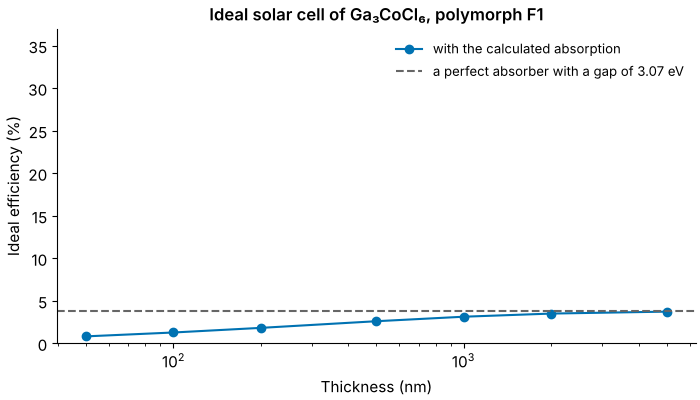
An ideal solar cell's efficiency against the film's thickness, with two passes of the light and a perfect absorber's dark current.

#### Error bars

Each value was found again from the coarser mesh's spectrum, and with the gap raised by its own error bar. Its error bar is the root of the sum of the two changes' squares. That covers the sampling of the Brillouin zone alone. The last column has each value with r²SCAN+rVV10+U's own gap, and so shows how much it hangs on the functional. Neither covers excitons, local fields or the lattice's motion.

|  | Finer mesh | Coarser mesh | Gap raised by its error bar | ± | With no shift |
| --- | --- | --- | --- | --- | --- |
| Mean electronic permittivity after the shift | 3.924 | 3.955 | 3.917 | 0.031 | 4.246 |
| Least principal permittivity | 3.839 | 3.868 | 3.832 | 0.030 | 4.148 |
| Greatest principal permittivity | 4.000 | 4.037 | 3.992 | 0.038 | 4.334 |
| Mean index at 589 nm | 2.0635 | 2.0737 | 2.0608 | 0.0105 | 2.2042 |
| Birefringence at 589 nm without local fields | 0.0470 | 0.0546 | 0.0468 | 0.0076 | 0.0641 |
| Abbe number | 14.9 | 14.5 | 15.1 | 0.5 | – |
| Energy at which absorption first reaches 1 per µm (eV) | 3.273 | 3.237 | 3.290 | 0.040 | 2.613 |
| Absorption 0.5 eV above the least direct gap (1/µm) | 4.11 | 5.88 | 4.14 | 1.76 | 3.22 |
| Absorption 1 eV above the least direct gap (1/µm) | 23.16 | 21.51 | 23.27 | 1.65 | 18.81 |
| Ideal solar efficiency of a 500 nm film (%) | 2.61 | 2.69 | 2.49 | 0.14 | 10.96 |
| Ideal solar efficiency of a 2 µm film (%) | 3.50 | 3.52 | 3.33 | 0.17 | 14.39 |
| Solar limit of a perfect absorber with the same gap (%) | 3.80 | 3.80 | 3.59 | 0.21 | 15.61 |
| Reflectance at 589 nm (%) | 12.05 | 12.20 | 12.01 | 0.16 | 14.12 |

The error bar of HSE06's gaps is the 0.0182 eV between its two meshes, and covers the mesh alone.

#### Limits

The shift rests on HSE06. Another hybrid can give another gap, which the error bars don't cover.

Local fields differ between the axes, so they can change the birefringence by far more than its error bar here. A self-consistent response to a field includes them, and this spectrum doesn't.

Gaussians at a few k-points give the absorption just above the edge as separate bumps, and what they spill under the least direct gap is cut from ε₂ but kept in ε₁. So the onset and any thin film's efficiency are rough.

Transitions within an open shell (d–d or f–f), which are weak but can set a crystal's colour, aren't described by independent electrons. Nor are the multiplets and the pull of a hole left in such a shell, so an edge that starts on one is rough.

## Carrier masses of Ga3CoCl6 (F1)

The bands are VASP's, in r²SCAN, with a Hubbard U where the polymorph has one.

The values are those of state F1-1, which stands for the polymorph.

### The bands

The cell, in Å, is the one relaxed in r²SCAN+rVV10, with 40 atoms. Tensors below are in its Cartesian frame, directions in square brackets are the nearest short multiples of its vectors, within 8°, and k-points are fractions of its reciprocal vectors.

```
    7.5140    -0.0035    -0.0215
   -2.4120     9.3563     0.0388
   -1.0467    -4.0861    14.1903
```

The density was found in r²SCAN+U without spin–orbit coupling, in VASP, with plane waves to 500 eV on a 4×3×2 mesh. rVV10, which serves the forces, is left out. U − J is 2.4 eV on Co d, as fixed by matching HSE06's moment in this compound. The moments were started parallel, which needn't be the lowest order, and the cell ended with 6.0 μB. The relaxed orderings of this polymorph have up to 8 in as many atoms, but this ordering had no larger a moment when it was relaxed than it has here. That state is kept at every temperature. That parts the two spins' edges by 2 meV for holes and 416 meV for electrons. Once heat disorders the moments both spins would count alike, which can double a band's effective density of states and add up to (k/e) ln 2 to the size of its Seebeck coefficient.

VASP printed these iterations, with the energy, its change and the residuals:

```
       N       E                     dE             d eps       ncg     rms          rms(c)
DAV:   1     0.467506609106E+04    0.46751E+04   -0.19064E+05 23175   0.205E+03
DAV:   2     0.383706977290E+03   -0.42914E+04   -0.40842E+04 21660   0.787E+02
DAV:   3    -0.405773324011E+03   -0.78948E+03   -0.76418E+03 23970   0.354E+02
DAV:   4    -0.481452697327E+03   -0.75679E+02   -0.74634E+02 26700   0.135E+02
DAV:   5    -0.485209026919E+03   -0.37563E+01   -0.36968E+01 20745   0.222E+01
DAV:   6    -0.485822047520E+03   -0.61302E+00   -0.60808E+00 26700   0.116E+01    0.484E+01
DAV:   7    -0.374456676562E+03    0.11137E+03   -0.19271E+02 22440   0.164E+02    0.356E+01
DAV:   8    -0.371325370437E+03    0.31313E+01   -0.32054E+01 24870   0.112E+02    0.156E+01
DAV:   9    -0.372579341356E+03   -0.12540E+01   -0.54146E+00 25995   0.229E+01    0.129E+01
DAV:  10    -0.373671011629E+03   -0.10917E+01   -0.18227E+00 25845   0.215E+01    0.872E+00
DAV:  11    -0.373949554249E+03   -0.27854E+00   -0.26513E+00 26220   0.236E+01    0.544E+00
DAV:  12    -0.374216750678E+03   -0.26720E+00   -0.74672E-01 23385   0.112E+01    0.429E+00
DAV:  13    -0.374446680528E+03   -0.22993E+00   -0.20940E-01 26520   0.657E+00    0.378E+00
DAV:  14    -0.374495370321E+03   -0.48690E-01   -0.78246E-02 25635   0.424E+00    0.384E+00
DAV:  15    -0.374493866115E+03    0.15042E-02   -0.29699E-02 26340   0.154E+00    0.376E+00
DAV:  16    -0.374483325182E+03    0.10541E-01   -0.13731E-02 25380   0.130E+00    0.338E+00
DAV:  17    -0.374539272655E+03   -0.55947E-01   -0.12800E-01 25005   0.692E+00    0.296E+00
DAV:  18    -0.374544529599E+03   -0.52569E-02   -0.33185E-02 24240   0.169E+00    0.639E-01
DAV:  19    -0.374543511828E+03    0.10178E-02   -0.44354E-03 23415   0.510E-01    0.596E-01
DAV:  20    -0.374543146343E+03    0.36549E-03   -0.10380E-03 16395   0.167E-01    0.582E-01
DAV:  21    -0.374542800378E+03    0.34596E-03   -0.28559E-04 13065   0.133E-01    0.592E-01
DAV:  22    -0.374542717966E+03    0.82412E-04   -0.10595E-04 11175   0.809E-02    0.604E-01
DAV:  23    -0.374546374668E+03   -0.36567E-02   -0.49744E-04 13530   0.484E-01    0.645E-01
DAV:  24    -0.374552619977E+03   -0.62453E-02   -0.27693E-03 17595   0.972E-01    0.107E+00
DAV:  25    -0.374558583109E+03   -0.59631E-02   -0.59029E-03 19905   0.132E+00    0.838E-01
DAV:  26    -0.374559561801E+03   -0.97869E-03   -0.29114E-03 16470   0.751E-01    0.799E-01
DAV:  27    -0.374566652793E+03   -0.70910E-02   -0.21086E-02 20520   0.230E+00    0.879E-01
DAV:  28    -0.374570671609E+03   -0.40188E-02   -0.91475E-03 22485   0.116E+00    0.116E+00
DAV:  29    -0.374574960586E+03   -0.42890E-02   -0.63645E-03 17310   0.106E+00    0.307E-01
DAV:  30    -0.374575834091E+03   -0.87351E-03   -0.17934E-03 16605   0.697E-01    0.318E-01
DAV:  31    -0.374577616058E+03   -0.17820E-02   -0.25260E-03 14955   0.684E-01    0.248E-01
DAV:  32    -0.374580164311E+03   -0.25483E-02   -0.68730E-03 18285   0.113E+00    0.421E-01
DAV:  33    -0.374581053002E+03   -0.88869E-03   -0.43473E-03 17535   0.865E-01    0.246E-01
DAV:  34    -0.374581965148E+03   -0.91215E-03   -0.92221E-03 18480   0.114E+00    0.216E-01
DAV:  35    -0.374583421154E+03   -0.14560E-02   -0.16079E-03 17130   0.342E-01    0.166E-01
DAV:  36    -0.374583669181E+03   -0.24803E-03   -0.16401E-04 13260   0.315E-01    0.961E-02
DAV:  37    -0.374583806684E+03   -0.13750E-03   -0.52908E-03 15660   0.930E-01    0.150E-01
DAV:  38    -0.374584279297E+03   -0.47261E-03   -0.17648E-03 15015   0.485E-01    0.783E-02
DAV:  39    -0.374584547794E+03   -0.26850E-03   -0.87721E-04 13095   0.380E-01    0.150E-01
DAV:  40    -0.374584331653E+03    0.21614E-03   -0.27966E-03 15375   0.676E-01    0.144E-01
DAV:  41    -0.374585236775E+03   -0.90512E-03   -0.62947E-04 15855   0.177E-01    0.542E-02
DAV:  42    -0.374585265712E+03   -0.28937E-04   -0.19883E-04 10905   0.222E-01    0.578E-02
DAV:  43    -0.374585289425E+03   -0.23713E-04   -0.88483E-05  9285   0.151E-01    0.765E-02
DAV:  44    -0.374585375504E+03   -0.86079E-04   -0.12068E-04 10170   0.144E-01    0.369E-02
DAV:  45    -0.374585487141E+03   -0.11164E-03   -0.16458E-04 11385   0.684E-02    0.139E-02
DAV:  46    -0.374585494021E+03   -0.68808E-05   -0.47779E-05  9405   0.116E-01
   1 F= -.37458549E+03 E0= -.37458549E+03  d E =-.181854E-15  mag=     6.0000
```

Transport needs the bands' slopes within a few kT of each edge, which a uniform mesh smooths over where a valley is narrow. So the levels were found on a 6×6×4 mesh. No band bends sharply enough near an edge to need a finer spacing there. The mesh has 76 distinct k-points. 33 valence and 15 conduction levels come within 1.2 eV of the edges, and BoltzTraP2 fitted each by a Fourier series that reaches 105 Å in real space. The density, the levels and the fit took 5758 s on 60 CPUs (AMD EPYC).

These are the levels in eV that VASP returned at those k-points, beginning with the nearest to either edge. V1 is the highest valence level and C1 the lowest conduction level.

| k | V3 | V2 | V1 | C1 | C2 | C3 |
| --- | --- | --- | --- | --- | --- | --- |
| (0, 0.5, 0) | 1.4612 | 1.5493 | 1.5515 | 3.8970 | 4.1509 | 4.1683 |
| (0, 0.5, 0.25) | 1.4286 | 1.5495 | 1.5516 | 3.8977 | 4.1486 | 4.1681 |
| (0, 0.5, 0.5) | 1.4198 | 1.5496 | 1.5516 | 3.8985 | 4.1463 | 4.1676 |
| (0, 0.333, 0.5) | 1.4188 | 1.5492 | 1.5510 | 3.9130 | 4.1201 | 4.1638 |
| (0, 0.333, 0.25) | 1.4307 | 1.5490 | 1.5508 | 3.9117 | 4.1224 | 4.1621 |
| (0, 0.333, −0.25) | 1.4240 | 1.5464 | 1.5481 | 3.9119 | 4.1237 | 4.1663 |
| (0, 0.333, 0) | 1.4575 | 1.5462 | 1.5479 | 3.9106 | 4.1260 | 4.1644 |
| (0, 0.167, 0.5) | 1.4189 | 1.5461 | 1.5474 | 3.9401 | 4.0731 | 4.1535 |
| (0, 0.167, 0.25) | 1.4292 | 1.5439 | 1.5450 | 3.9381 | 4.0775 | 4.1509 |
| (0, 0.167, −0.25) | 1.4212 | 1.5434 | 1.5446 | 3.9393 | 4.0775 | 4.1578 |
| (0, 0, 0.5) | 1.4214 | 1.5434 | 1.5443 | 3.9531 | 4.0515 | 4.1472 |
| (0, 0, 0.25) | 1.4251 | 1.5414 | 1.5422 | 3.9519 | 4.0561 | 4.1494 |
| (0, 0.167, 0) | 1.4531 | 1.5412 | 1.5422 | 3.9373 | 4.0819 | 4.1549 |
| (0, 0, 0) | 1.4522 | 1.5395 | 1.5401 | 3.9506 | 4.0607 | 4.1520 |
| (0.167, 0.333, −0.25) | 1.4244 | 1.4677 | 1.4704 | 3.9120 | 4.1293 | 4.1747 |
| (0.167, 0.333, 0) | 1.4628 | 1.4680 | 1.4693 | 3.9122 | 4.1342 | 4.1736 |
| (0.167, 0.333, 0.5) | 1.3901 | 1.4681 | 1.4705 | 3.9137 | 4.1255 | 4.1740 |
| (0.167, 0.333, 0.25) | 1.4297 | 1.4693 | 1.4719 | 3.9139 | 4.1305 | 4.1728 |
| (0.167, 0.5, −0.25) | 1.4312 | 1.4682 | 1.4700 | 3.9139 | 4.1482 | 4.1731 |
| (0.167, 0.5, 0) | 1.4588 | 1.4731 | 1.4734 | 3.9153 | 4.1512 | 4.1767 |
| (0.167, 0.5, 0.5) | 1.3900 | 1.4679 | 1.4701 | 3.9155 | 4.1471 | 4.1735 |
| (0.167, 0.5, 0.25) | 1.4244 | 1.4684 | 1.4706 | 3.9168 | 4.1504 | 4.1769 |
| (0.167, 0.167, 0) | 1.4554 | 1.4635 | 1.4646 | 3.9274 | 4.0881 | 4.1686 |
| (0.333, 0.167, 0) | 1.3184 | 1.4665 | 1.4680 | 3.9289 | 4.0874 | 4.1877 |
| (0.167, 0.167, 0.25) | 1.4252 | 1.4659 | 1.4679 | 3.9290 | 4.0844 | 4.1667 |
| (0.167, 0.167, −0.25) | 1.4170 | 1.4646 | 1.4661 | 3.9291 | 4.0828 | 4.1711 |
| (0.333, 0.333, −0.25) | 1.3249 | 1.4381 | 1.4409 | 3.9300 | 4.1260 | 4.1856 |
| (0.333, 0.167, −0.25) | 1.3268 | 1.4260 | 1.4308 | 3.9302 | 4.0811 | 4.1885 |
| (0.167, 0.167, 0.5) | 1.3858 | 1.4666 | 1.4683 | 3.9307 | 4.0790 | 4.1692 |
| (0.333, 0.167, 0.25) | 1.3133 | 1.4426 | 1.4440 | 3.9315 | 4.0842 | 4.1876 |
| (0.333, 0.333, 0) | 1.3138 | 1.4773 | 1.4776 | 3.9315 | 4.1339 | 4.1879 |
| (0.333, 0.333, 0.5) | 1.3158 | 1.4109 | 1.4137 | 3.9315 | 4.1218 | 4.1867 |
| (0.5, 0, 0) | 1.2500 | 1.4660 | 1.4686 | 3.9316 | 4.0611 | 4.1941 |
| (0.333, 0.167, 0.5) | 1.3216 | 1.3978 | 1.4029 | 3.9329 | 4.0780 | 4.1885 |
| (0.333, 0.333, 0.25) | 1.3050 | 1.4533 | 1.4545 | 3.9331 | 4.1298 | 4.1888 |
| (0.167, −0.333, −0.25) | 1.4293 | 1.4653 | 1.4657 | 3.9346 | 4.1147 | 4.1673 |
| (0.5, 0, 0.25) | 1.2596 | 1.4335 | 1.4384 | 3.9352 | 4.0575 | 4.1949 |
| (0.167, −0.333, 0) | 1.4482 | 1.4713 | 1.4713 | 3.9358 | 4.1215 | 4.1721 |
| (0.167, −0.333, 0.5) | 1.3869 | 1.4656 | 1.4671 | 3.9363 | 4.1128 | 4.1680 |
| (0.333, 0, 0) | 1.3131 | 1.4617 | 1.4646 | 3.9370 | 4.0622 | 4.1862 |
| (0.167, −0.333, 0.25) | 1.4154 | 1.4642 | 1.4657 | 3.9375 | 4.1197 | 4.1730 |
| (0.5, 0.167, 0) | 1.2453 | 1.4721 | 1.4737 | 3.9377 | 4.0808 | 4.1945 |
| (0.5, 0.167, −0.25) | 1.2557 | 1.4352 | 1.4398 | 3.9387 | 4.0740 | 4.1924 |
| (0.5, 0, 0.5) | 1.2752 | 1.3945 | 1.4022 | 3.9389 | 4.0538 | 4.1958 |
| (0.333, 0, 0.25) | 1.3114 | 1.4320 | 1.4359 | 3.9394 | 4.0586 | 4.1847 |
| (0.333, 0, −0.25) | 1.3222 | 1.4260 | 1.4307 | 3.9396 | 4.0577 | 4.1876 |
| (0.5, 0.167, 0.25) | 1.2548 | 1.4451 | 1.4473 | 3.9402 | 4.0781 | 4.1955 |
| (0.333, 0.5, −0.25) | 1.3162 | 1.4497 | 1.4500 | 3.9409 | 4.1454 | 4.1817 |
| (0.5, 0.167, 0.5) | 1.2690 | 1.4022 | 1.4084 | 3.9412 | 4.0715 | 4.1936 |
| (0.333, 0.5, 0.5) | 1.3103 | 1.4176 | 1.4187 | 3.9415 | 4.1412 | 4.1807 |
| (0.333, 0, 0.5) | 1.3236 | 1.3909 | 1.3968 | 3.9422 | 4.0540 | 4.1862 |
| (0.333, 0.5, 0) | 1.3031 | 1.4833 | 1.4839 | 3.9439 | 4.1565 | 4.1866 |
| (0.333, 0.5, 0.25) | 1.2958 | 1.4553 | 1.4562 | 3.9444 | 4.1534 | 4.1849 |
| (0.167, 0, 0) | 1.4531 | 1.4550 | 1.4575 | 3.9461 | 4.0618 | 4.1653 |
| (0.167, 0, −0.25) | 1.4182 | 1.4607 | 1.4609 | 3.9475 | 4.0571 | 4.1656 |
| (0.167, 0, 0.25) | 1.4172 | 1.4599 | 1.4611 | 3.9476 | 4.0577 | 4.1621 |
| (0.5, 0.333, 0.5) | 1.2598 | 1.4166 | 1.4194 | 3.9476 | 4.1109 | 4.1871 |
| (0.5, 0.333, −0.25) | 1.2463 | 1.4486 | 1.4508 | 3.9481 | 4.1169 | 4.1882 |
| (0.5, 0.333, 0.25) | 1.2446 | 1.4576 | 1.4580 | 3.9488 | 4.1224 | 4.1922 |
| (0.167, 0, 0.5) | 1.3833 | 1.4625 | 1.4631 | 3.9490 | 4.0528 | 4.1625 |
| (0.5, 0.333, 0) | 1.2368 | 1.4845 | 1.4847 | 3.9493 | 4.1282 | 4.1941 |
| (0.333, −0.167, 0) | 1.3049 | 1.4678 | 1.4699 | 3.9496 | 4.0773 | 4.1871 |
| (0.333, −0.167, −0.25) | 1.3148 | 1.4378 | 1.4402 | 3.9498 | 4.0734 | 4.1851 |
| (0.167, −0.167, −0.25) | 1.4236 | 1.4601 | 1.4608 | 3.9509 | 4.0725 | 4.1616 |
| (0.333, −0.167, 0.25) | 1.3022 | 1.4337 | 1.4373 | 3.9511 | 4.0710 | 4.1830 |
| (0.167, −0.167, 0) | 1.4471 | 1.4617 | 1.4632 | 3.9512 | 4.0776 | 4.1669 |
| (0.333, −0.333, −0.25) | 1.3105 | 1.4494 | 1.4495 | 3.9515 | 4.1156 | 4.1816 |
| (0.333, −0.167, 0.5) | 1.3152 | 1.3987 | 1.4034 | 3.9515 | 4.0671 | 4.1815 |
| (0.5, 0.5, 0.5) | 1.2552 | 1.4235 | 1.4243 | 3.9519 | 4.1330 | 4.1830 |
| (0.333, −0.333, 0.5) | 1.3089 | 1.4120 | 1.4141 | 3.9523 | 4.1076 | 4.1789 |
| (0.167, −0.167, 0.5) | 1.3849 | 1.4618 | 1.4624 | 3.9529 | 4.0674 | 4.1606 |
| (0.167, −0.167, 0.25) | 1.4130 | 1.4593 | 1.4606 | 3.9531 | 4.0725 | 4.1654 |
| (0.5, 0.5, 0.25) | 1.2404 | 1.4596 | 1.4599 | 3.9536 | 4.1476 | 4.1852 |
| (0.333, −0.333, 0) | 1.2994 | 1.4789 | 1.4794 | 3.9537 | 4.1240 | 4.1879 |
| (0.333, −0.333, 0.25) | 1.2949 | 1.4461 | 1.4475 | 3.9544 | 4.1168 | 4.1841 |
| (0.5, 0.5, 0) | 1.2322 | 1.4905 | 1.4907 | 3.9552 | 4.1603 | 4.1900 |

BoltzTraP2 returned 1.5520 eV for the valence band's top and 3.8970 eV for the conduction band's bottom. Their difference is a gap of 2.345 eV, against 1.459 eV in the run that relaxed the cell, which had rVV10 and other settings, and no Hubbard term. The gap is left as it is, with no hybrid's correction.

A series can swing between its points, so 24 further k-points beside the edges were calculated and kept out of the fit:

| k | V1 calculated | V1 fitted | C1 calculated | C1 fitted |
| --- | --- | --- | --- | --- |
| (0.005, 0.322, −0.011) | 1.5475 | 1.5474 | 3.9119 | 3.9119 |
| (−0.026, 0.325, 0.028) | 1.5446 | 1.5441 | 3.9146 | 3.9146 |
| (−0.016, 0.365, −0.071) | 1.5471 | 1.5468 | 3.9077 | 3.9078 |
| (−0.068, 0.392, 0.057) | 1.5331 | 1.5286 | 3.9102 | 3.9103 |
| (0.005, 0.322, 0.239) | 1.5503 | 1.5503 | 3.9130 | 3.9130 |
| (−0.026, 0.325, 0.278) | 1.5484 | 1.5472 | 3.9157 | 3.9157 |
| (−0.016, 0.365, 0.179) | 1.5499 | 1.5491 | 3.9081 | 3.9081 |
| (−0.068, 0.392, 0.307) | 1.5366 | 1.5316 | 3.9109 | 3.9109 |
| (0.005, 0.322, 0.489) | 1.5509 | 1.5510 | 3.9144 | 3.9144 |
| (−0.026, 0.325, −0.472) | 1.5479 | 1.5468 | 3.9171 | 3.9171 |
| (−0.016, 0.365, 0.429) | 1.5508 | 1.5503 | 3.9096 | 3.9096 |
| (−0.068, 0.392, −0.443) | 1.5343 | 1.5303 | 3.9121 | 3.9122 |
| (0.005, 0.488, −0.011) | 1.5514 | 1.5513 | 3.8970 | 3.8971 |
| (−0.026, 0.491, 0.028) | 1.5492 | 1.5480 | 3.8977 | 3.8977 |
| (−0.016, −0.468, −0.071) | 1.5505 | 1.5498 | 3.8976 | 3.8976 |
| (−0.068, −0.441, 0.057) | 1.5364 | 1.5299 | 3.8997 | 3.8998 |
| (0.005, 0.488, 0.239) | 1.5516 | 1.5515 | 3.8978 | 3.8978 |
| (−0.026, 0.491, 0.278) | 1.5501 | 1.5492 | 3.8983 | 3.8983 |
| (−0.016, −0.468, 0.179) | 1.5507 | 1.5500 | 3.8977 | 3.8977 |
| (−0.068, −0.441, 0.307) | 1.5370 | 1.5332 | 3.9003 | 3.9004 |
| (0.005, 0.488, 0.489) | 1.5515 | 1.5515 | 3.8985 | 3.8986 |
| (−0.026, 0.491, −0.472) | 1.5491 | 1.5484 | 3.8992 | 3.8992 |
| (−0.016, −0.468, 0.429) | 1.5507 | 1.5505 | 3.8988 | 3.8988 |
| (−0.068, −0.441, −0.443) | 1.5358 | 1.5327 | 3.9015 | 3.9016 |

Over all the bands, weighted by how near each level is to its edge, the root mean square miss is 2.3 meV. The series doesn't overshoot the calculated edges.

### Valleys and band edges

A valley is a minimum of a band's distance from the gap. Minima with a barrier of under 15 meV between them count as one valley, which is placed at a point of symmetry if it holds one, and its depth is that of its lowest point. These lie within 0.3 eV of their edge. Copies are those that symmetry makes, less any that are joined in that way, and more copies or bands hold more carriers at the same energy. Each band here holds one electron to a cell, since the two spins are counted apart.

| Carriers | k | Depth (eV) | Copies | Bands |
| --- | --- | --- | --- | --- |
| holes | (0, 0.5, 0.5) | 0.000 | 1 | 2 |
| holes | (0.5, 0.5, 0) | 0.060 | 1 | 2 |
| holes | (0, 0.5, 0) | 0.080 | 1 | 2 |
| holes | (0, 0, 0) | 0.135 | 1 | 1 |
| holes | (0, 0.5, 0) | 0.137 | 1 | 1 |
| electrons | (0, 0.5, 0) | 0.000 | 1 | 1 |
| electrons | (0, 0, 0.5) | 0.154 | 1 | 1 |
| electrons | (0, 0, 0.5) | 0.250 | 1 | 1 |

The highest valence band is 0.16 eV wide among the calculated points, and the lowest conduction band 0.06 eV.

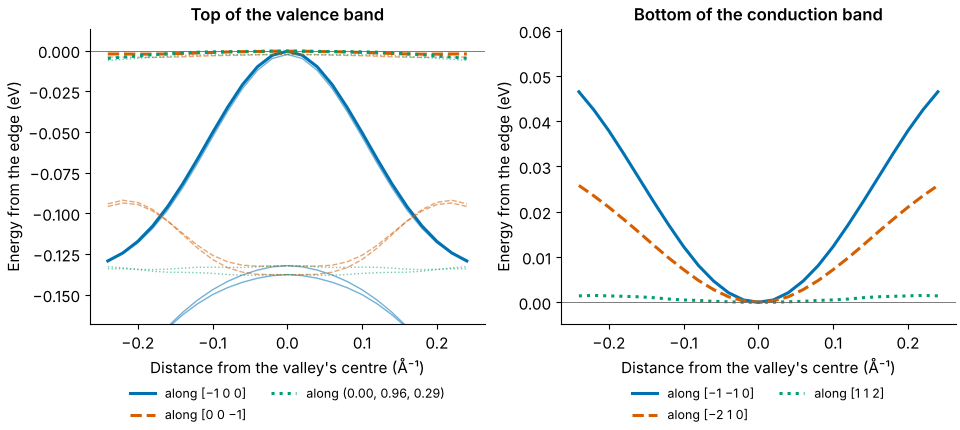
The interpolated bands of Ga3CoCl6 (F1) near each edge, in r²SCAN+U, along the three principal axes of that side's conductivity. Thick lines are the band at the edge, and thin ones any of the next three that come into view. The two panels have their own scales.

The band at the holes' edge, in eV from that edge, through k = (0, 0.5, 0.5):

| Distance (Å⁻¹) | Along [−1 0 0] | Along [0 0 −1] | Along (0.00, 0.96, 0.29) |
| --- | --- | --- | --- |
| −0.24 | −0.1293 | −0.0021 | −0.0048 |
| −0.22 | −0.1244 | −0.0021 | −0.0041 |
| −0.20 | −0.1173 | −0.0022 | −0.0033 |
| −0.18 | −0.1078 | −0.0022 | −0.0026 |
| −0.16 | −0.0959 | −0.0021 | −0.0020 |
| −0.14 | −0.0820 | −0.0018 | −0.0014 |
| −0.12 | −0.0666 | −0.0015 | −0.0010 |
| −0.10 | −0.0505 | −0.0012 | −0.0008 |
| −0.08 | −0.0350 | −0.0009 | −0.0007 |
| −0.06 | −0.0210 | −0.0007 | −0.0006 |
| −0.04 | −0.0100 | −0.0006 | −0.0005 |
| −0.02 | −0.0029 | −0.0004 | −0.0004 |
| 0.00 | −0.0004 | −0.0004 | −0.0004 |
| 0.02 | −0.0029 | −0.0004 | −0.0004 |
| 0.04 | −0.0100 | −0.0006 | −0.0005 |
| 0.06 | −0.0210 | −0.0007 | −0.0006 |
| 0.08 | −0.0350 | −0.0009 | −0.0007 |
| 0.10 | −0.0505 | −0.0012 | −0.0008 |
| 0.12 | −0.0666 | −0.0015 | −0.0010 |
| 0.14 | −0.0820 | −0.0018 | −0.0014 |
| 0.16 | −0.0959 | −0.0021 | −0.0020 |
| 0.18 | −0.1078 | −0.0022 | −0.0026 |
| 0.20 | −0.1173 | −0.0022 | −0.0033 |
| 0.22 | −0.1244 | −0.0021 | −0.0041 |
| 0.24 | −0.1293 | −0.0021 | −0.0048 |

Its rise is its mean move away from the gap at ±0.04 Å⁻¹, and a parabola has m/mₑ = 3.81 eV Å² × k² over that rise. These masses are the fitted series' at this one point, and the next section's average over all the warm carriers.

| Along | Rise (meV) | Mass (mₑ) |
| --- | --- | --- |
| [−1 0 0] | 9.60 | 0.63 |
| [0 0 −1] | 0.20 | flat |
| (0.00, 0.96, 0.29) | 0.10 | flat |

The band at the electrons' edge, in eV from that edge, through k = (0, 0.5, 0):

| Distance (Å⁻¹) | Along [−1 −1 0] | Along [−2 1 0] | Along [1 1 2] |
| --- | --- | --- | --- |
| −0.24 | 0.0465 | 0.0258 | 0.0014 |
| −0.22 | 0.0425 | 0.0235 | 0.0015 |
| −0.20 | 0.0379 | 0.0210 | 0.0014 |
| −0.18 | 0.0328 | 0.0183 | 0.0013 |
| −0.16 | 0.0275 | 0.0155 | 0.0012 |
| −0.14 | 0.0222 | 0.0126 | 0.0010 |
| −0.12 | 0.0171 | 0.0098 | 0.0007 |
| −0.10 | 0.0123 | 0.0072 | 0.0005 |
| −0.08 | 0.0081 | 0.0048 | 0.0004 |
| −0.06 | 0.0047 | 0.0028 | 0.0002 |
| −0.04 | 0.0021 | 0.0012 | 0.0001 |
| −0.02 | 0.0005 | 0.0003 | 0.0000 |
| 0.00 | 0.0000 | 0.0000 | 0.0000 |
| 0.02 | 0.0005 | 0.0003 | 0.0000 |
| 0.04 | 0.0021 | 0.0012 | 0.0001 |
| 0.06 | 0.0047 | 0.0028 | 0.0002 |
| 0.08 | 0.0081 | 0.0048 | 0.0004 |
| 0.10 | 0.0123 | 0.0072 | 0.0005 |
| 0.12 | 0.0171 | 0.0098 | 0.0007 |
| 0.14 | 0.0222 | 0.0126 | 0.0010 |
| 0.16 | 0.0275 | 0.0155 | 0.0012 |
| 0.18 | 0.0328 | 0.0183 | 0.0013 |
| 0.20 | 0.0379 | 0.0210 | 0.0014 |
| 0.22 | 0.0425 | 0.0235 | 0.0015 |
| 0.24 | 0.0465 | 0.0258 | 0.0014 |

Its rises and masses are found in the same way. A rise that is smaller than the fit's miss gives only a rough mass.

| Along | Rise (meV) | Mass (mₑ) |
| --- | --- | --- |
| [−1 −1 0] | 2.10 | 2.9 |
| [−2 1 0] | 1.20 | 5.1 |
| [1 1 2] | 0.10 | flat |

### Effective masses

The mass that counts for conduction averages over every valley and band that the carriers occupy. With one time τ between collisions, σ = ne²τ/m, so the calculated σ/τ and n give the tensor 1/m without any knowledge of τ.

For holes at 300 K, BoltzTraP2 returned these densities and conductivities, with σ/τ in 10¹⁶ S/(m s):

| Fermi level into the band (eV) | Holes per cm³ | xx | xy | xz | yy | yz | zz |
| --- | --- | --- | --- | --- | --- | --- | --- |
| −0.260 | 1.16×10¹⁶ | 0.0344 | 0.0000 | −0.0002 | 0.0004 | −0.0005 | 0.0018 |
| −0.240 | 2.51×10¹⁶ | 0.0746 | 0.0000 | −0.0003 | 0.0008 | −0.0011 | 0.0040 |
| −0.220 | 5.44×10¹⁶ | 0.1617 | 0.0001 | −0.0007 | 0.0017 | −0.0023 | 0.0087 |
| −0.200 | 1.18×10¹⁷ | 0.3506 | 0.0002 | −0.0016 | 0.0038 | −0.0049 | 0.0188 |
| −0.180 | 2.56×10¹⁷ | 0.7596 | 0.0004 | −0.0034 | 0.0082 | −0.0107 | 0.0408 |
| −0.160 | 5.54×10¹⁷ | 1.6454 | 0.0009 | −0.0074 | 0.0177 | −0.0232 | 0.0884 |
| −0.140 | 1.20×10¹⁸ | 3.5608 | 0.0019 | −0.0161 | 0.0383 | −0.0503 | 0.1915 |
| −0.120 | 2.59×10¹⁸ | 7.6920 | 0.0040 | −0.0347 | 0.0829 | −0.1089 | 0.4149 |
| −0.100 | 5.59×10¹⁸ | 16.5498 | 0.0084 | −0.0746 | 0.1788 | −0.2359 | 0.8983 |
| −0.080 | 1.20×10¹⁹ | 35.3079 | 0.0167 | −0.1589 | 0.3836 | −0.5103 | 1.9423 |
| −0.060 | 2.53×10¹⁹ | 74.0112 | 0.0298 | −0.3322 | 0.8141 | −1.1018 | 4.1881 |
| −0.040 | 5.23×10¹⁹ | 149.7890 | 0.0395 | −0.6696 | 1.6930 | −2.3684 | 8.9812 |

Between those rows, the 1.0×10¹⁷ holes per cm³ of a net doping of 10¹⁷ have this σ/τ, in the same unit:

```
    0.2973     0.0002    -0.0013
    0.0002     0.0032    -0.0042
   -0.0013    -0.0042     0.0160
```

Dividing by ne²/mₑ = 0.2818, also in that unit, gives 1/m in 1/mₑ:

```
    1.055     0.001    -0.005
    0.001     0.011    -0.015
   -0.005    -0.015     0.057
```

Its principal masses are 0.95 along [1 0 0], 16 along [0 0 1] and over 30 along (0.00, 0.96, 0.29). The conductivity mass of grains side by side is their harmonic mean, 2.67 mₑ. The Fermi level lies 0.204 eV from the edge, inside the gap, where one parabolic band of free electrons would hold 9.29×10¹⁵ per cm³. The density-of-states mass is therefore (1.00×10¹⁷/9.29×10¹⁵)^(2/3) = 4.87 mₑ.

With four different tenths of the k-points left out of the fit, though never the two at the edges, the conductivity mass is 2.690, 2.678, 2.689 and 2.684. Its largest change, 0.018 mₑ, is taken as the error from the sampling.

For electrons at 300 K, BoltzTraP2 returned these densities and conductivities, with σ/τ in 10¹⁶ S/(m s):

| Fermi level into the band (eV) | Electrons per cm³ | xx | xy | xz | yy | yz | zz |
| --- | --- | --- | --- | --- | --- | --- | --- |
| −0.255 | 1.38×10¹⁶ | 0.0017 | 0.0011 | 0.0000 | 0.0033 | 0.0000 | 0.0001 |
| −0.235 | 2.99×10¹⁶ | 0.0036 | 0.0023 | 0.0000 | 0.0071 | 0.0000 | 0.0001 |
| −0.215 | 6.48×10¹⁶ | 0.0078 | 0.0050 | 0.0000 | 0.0154 | 0.0000 | 0.0002 |
| −0.195 | 1.40×10¹⁷ | 0.0169 | 0.0108 | 0.0000 | 0.0334 | 0.0000 | 0.0005 |
| −0.175 | 3.04×10¹⁷ | 0.0366 | 0.0234 | 0.0001 | 0.0724 | 0.0001 | 0.0011 |
| −0.155 | 6.59×10¹⁷ | 0.0793 | 0.0506 | 0.0002 | 0.1568 | 0.0001 | 0.0024 |
| −0.135 | 1.43×10¹⁸ | 0.1714 | 0.1095 | 0.0005 | 0.3392 | 0.0003 | 0.0052 |
| −0.115 | 3.09×10¹⁸ | 0.3694 | 0.2363 | 0.0010 | 0.7317 | 0.0007 | 0.0113 |
| −0.095 | 6.66×10¹⁸ | 0.7916 | 0.5076 | 0.0022 | 1.5697 | 0.0015 | 0.0243 |
| −0.075 | 1.43×10¹⁹ | 1.6739 | 1.0790 | 0.0045 | 3.3277 | 0.0030 | 0.0518 |
| −0.055 | 3.02×10¹⁹ | 3.4445 | 2.2444 | 0.0093 | 6.8840 | 0.0059 | 0.1083 |
| −0.035 | 6.24×10¹⁹ | 6.7157 | 4.4702 | 0.0179 | 13.5657 | 0.0101 | 0.2182 |

Between those rows, the 1.0×10¹⁷ electrons per cm³ of a net doping of 10¹⁷ have this σ/τ, in the same unit:

```
    0.012032     0.007681     0.000033
    0.007681     0.023807     0.000023
    0.000033     0.000023     0.000367
```

Dividing by ne²/mₑ = 0.2818, also in that unit, gives 1/m in 1/mₑ:

```
    0.04270     0.02726     0.00012
    0.02726     0.08448     0.00008
    0.00012     0.00008     0.00130
```

Its principal masses are 10 along [1 1 0], over 30 along [2 −1 0] and over 30 along [1 1 2]. The conductivity mass of grains side by side is their harmonic mean, 23.3 mₑ. The Fermi level lies 0.204 eV from the edge, inside the gap, where one parabolic band of free electrons would hold 9.45×10¹⁵ per cm³. The density-of-states mass is therefore (1.00×10¹⁷/9.45×10¹⁵)^(2/3) = 4.82 mₑ.

With four different tenths of the k-points left out of the fit, though never the two at the edges, the conductivity mass is 23.43, 23.39, 23.35 and 23.35. Its largest change, 0.078 mₑ, is taken as the error from the sampling. BoltzTraP2's four fits and sums, for both carriers, took 19 s on 4 CPUs (AMD EPYC).

Hotter carriers reach further from the edge, where a band is no longer a parabola and other valleys begin:

| Carriers | T (K) | Lightest | Middle | Heaviest | Conductivity mass | Density-of-states mass |
| --- | --- | --- | --- | --- | --- | --- |
| holes | 300 | 0.948 | 16.4 | over 30 | 2.67 | 4.87 |
| holes | 600 | 1.74 | 10.5 | over 30 | 4.45 | 4.41 |
| holes | 900 | 2.44 | 12.4 | over 30 | 6.07 | 4.13 |
| electrons | 300 | 10.2 | over 30 | over 30 | 23.3 | 4.82 |
| electrons | 600 | 19.7 | over 30 | over 30 | over 30 | 3.77 |
| electrons | 900 | 25.6 | over 30 | over 30 | over 30 | 3.15 |

### The undoped crystal

A band holds carriers as N = 2(m kT/2πħ²)^(3/2) levels at its edge would, with m the density-of-states mass above. Heat then excites nᵢ = √(N_c N_v) exp(−E_g/2kT) of each kind. The gap is 2.345 eV, as these bands have it, and is kept at its value for atoms at rest.

| T (K) | N_c (per cm³) | N_v (per cm³) | E_g/2kT | nᵢ (per cm³) | Fermi level above the valence top (eV) |
| --- | --- | --- | --- | --- | --- |
| 300 | 2.66×10²⁰ | 2.70×10²⁰ | 45.36 | 5.37 | 1.173 |
| 600 | 5.20×10²⁰ | 6.57×10²⁰ | 22.68 | 8.28×10¹⁰ | 1.179 |
| 900 | 7.29×10²⁰ | 1.09×10²¹ | 15.12 | 2.43×10¹⁴ | 1.188 |

### Limits

A mass's error bar is its largest change when a tenth of the k-points is left out of the fit. That covers the sampling alone, and not the functional or the model. Along [0 0 1] and (0.00, 0.96, 0.29) the holes' mass is over 3, so their motion that way would be by hopping, and band transport's values along it aren't to be believed. Two of the holes' bands meet within 0.1 eV of the edge. The series rounds such a crossing, which can move the mass by more than its error bar. Any open shell's filling is the one in which the run settled, and wasn't compared with others. No Boltzmann mobility is given. Moments that heat has disordered would scatter the carriers and change their bands, which this calculation leaves out. Whether the crystal can be doped is a question for its defects.

## Thermoelectric transport in Ga3CoCl6 (F1)

The bands are VASP's, in r²SCAN, with a Hubbard U where the polymorph has one.

The values are those of state F1-1, which stands for the polymorph. The bands, and any rates of scattering, are those of the calculation of the carriers.

### From the bands alone

The Seebeck coefficient S is the mean entropy that a carrier takes with it, over its charge. It depends on how the time between collisions changes with energy, and not on its size, so with few carriers, all of one kind, the bands nearly settle it. Rigid bands are filled to each doping. Two simple models show how much it hangs on the scattering: one time for all carriers, and a rate in proportion to the density of states, as sound waves give. σ/τ is the conductivity for each second of that one time. A mean S is tr(σS)/tr σ, in which each direction counts by its conductivity, so off-diagonal terms can put it outside the three entries shown. The second model's rate can turn the sign of S, which is that model's doing and no prediction. Where heat excites about as many carriers as the doping gives, electrons and holes cancel in S, which then hangs on the gap and on the ratio of their times.

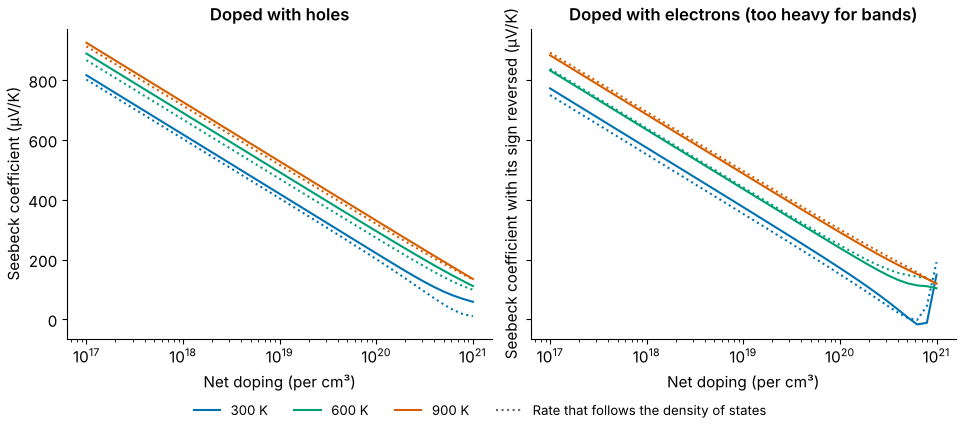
The Seebeck coefficient of Ga3CoCl6 (F1) from its bands alone, for grains side by side. Solid lines give every carrier the same time between collisions, and dotted ones a rate of scattering in proportion to the density of states. Where the carriers are too heavy for bands, the values are only formal.

With holes, BoltzTraP2's sums give the following, with S in μV/K:

| T (K) | Net doping per cm³ | Fermi level into the band (eV) | S xx | S yy | S zz | Mean S | Mean S in the second model | σ/τ (S/(m s)) |
| --- | --- | --- | --- | --- | --- | --- | --- | --- |
| 300 | 10¹⁷ | −0.204 | +805 | +860 | +1000 | +817 | +802 | 1.05×10¹⁵ |
| 300 | 3×10¹⁷ | −0.176 | +711 | +765 | +905 | +722 | +707 | 3.16×10¹⁵ |
| 300 | 10¹⁸ | −0.145 | +607 | +662 | +801 | +618 | +603 | 1.05×10¹⁶ |
| 300 | 3×10¹⁸ | −0.116 | +512 | +567 | +706 | +523 | +509 | 3.16×10¹⁶ |
| 300 | 10¹⁹ | −0.085 | +408 | +464 | +602 | +420 | +405 | 1.05×10¹⁷ |
| 300 | 3×10¹⁹ | −0.055 | +313 | +372 | +505 | +325 | +309 | 3.11×10¹⁷ |
| 300 | 10²⁰ | −0.021 | +207 | +277 | +394 | +221 | +201 | 9.92×10¹⁷ |
| 300 | 3×10²⁰ | +0.017 | +111 | +200 | +276 | +129 | +98 | 2.58×10¹⁸ |
| 300 | 10²¹ | +0.075 | +38 | +87 | +107 | +59 | +11 | 5.37×10¹⁸ |
| 600 | 10¹⁷ | −0.455 | +879 | +913 | +941 | +889 | +867 | 6.33×10¹⁴ |
| 600 | 3×10¹⁷ | −0.398 | +785 | +818 | +847 | +794 | +772 | 1.90×10¹⁵ |
| 600 | 10¹⁸ | −0.335 | +681 | +715 | +743 | +691 | +668 | 6.33×10¹⁵ |
| 600 | 3×10¹⁸ | −0.279 | +586 | +620 | +648 | +596 | +574 | 1.90×10¹⁶ |
| 600 | 10¹⁹ | −0.216 | +483 | +516 | +544 | +492 | +470 | 6.31×10¹⁶ |
| 600 | 3×10¹⁹ | −0.159 | +388 | +421 | +448 | +398 | +375 | 1.88×10¹⁷ |
| 600 | 10²⁰ | −0.094 | +286 | +317 | +342 | +295 | +272 | 6.08×10¹⁷ |
| 600 | 3×10²⁰ | −0.031 | +195 | +221 | +238 | +203 | +181 | 1.68×10¹⁸ |
| 600 | 10²¹ | +0.053 | +112 | +107 | +107 | +111 | +99 | 4.40×10¹⁸ |
| 900 | 10¹⁷ | −0.721 | +923 | +942 | +933 | +925 | +913 | 4.64×10¹⁴ |
| 900 | 3×10¹⁷ | −0.636 | +828 | +847 | +838 | +830 | +819 | 1.39×10¹⁵ |
| 900 | 10¹⁸ | −0.543 | +725 | +744 | +734 | +727 | +715 | 4.64×10¹⁵ |
| 900 | 3×10¹⁸ | −0.457 | +630 | +649 | +640 | +632 | +620 | 1.39×10¹⁶ |
| 900 | 10¹⁹ | −0.364 | +526 | +545 | +536 | +528 | +517 | 4.63×10¹⁶ |
| 900 | 3×10¹⁹ | −0.278 | +432 | +450 | +441 | +434 | +422 | 1.38×10¹⁷ |
| 900 | 10²⁰ | −0.183 | +329 | +346 | +335 | +330 | +319 | 4.52×10¹⁷ |
| 900 | 3×10²⁰ | −0.091 | +236 | +251 | +235 | +236 | +227 | 1.29×10¹⁸ |
| 900 | 10²¹ | +0.023 | +139 | +147 | +114 | +135 | +133 | 3.66×10¹⁸ |

With four different tenths of the k-points left out of the fit, the mean S at 300 K and 10¹⁹ holes per cm³ is +419.9, +419.0, +419.9 and +419.4.

With electrons, which are too heavy for band transport, so that these are formal values, BoltzTraP2's sums give the following, with S in μV/K:

| T (K) | Net doping per cm³ | Fermi level into the band (eV) | S xx | S yy | S zz | Mean S | Mean S in the second model | σ/τ (S/(m s)) |
| --- | --- | --- | --- | --- | --- | --- | --- | --- |
| 300 | 10¹⁷ | −0.204 | −758 | −776 | −807 | −772 | −750 | 1.21×10¹⁴ |
| 300 | 3×10¹⁷ | −0.175 | −663 | −681 | −712 | −678 | −655 | 3.62×10¹⁴ |
| 300 | 10¹⁸ | −0.144 | −560 | −577 | −608 | −574 | −551 | 1.21×10¹⁵ |
| 300 | 3×10¹⁸ | −0.116 | −465 | −483 | −514 | −479 | −457 | 3.60×10¹⁵ |
| 300 | 10¹⁹ | −0.084 | −361 | −379 | −410 | −375 | −353 | 1.19×10¹⁶ |
| 300 | 3×10¹⁹ | −0.055 | −265 | −283 | −314 | −279 | −257 | 3.46×10¹⁶ |
| 300 | 10²⁰ | −0.021 | −156 | −176 | −206 | −172 | −151 | 1.03×10¹⁷ |
| 300 | 3×10²⁰ | +0.015 | −46 | −74 | −102 | −64 | −49 | 2.21×10¹⁷ |
| 300 | 10²¹ | +0.114 | +81 | −112 | −181 | −149 | −191 | 2.20×10¹⁷ |
| 600 | 10¹⁷ | −0.442 | −810 | −861 | −908 | −833 | −838 | 6.29×10¹³ |
| 600 | 3×10¹⁷ | −0.386 | −715 | −766 | −813 | −738 | −743 | 1.89×10¹⁴ |
| 600 | 10¹⁸ | −0.323 | −611 | −662 | −709 | −634 | −639 | 6.28×10¹⁴ |
| 600 | 3×10¹⁸ | −0.266 | −517 | −568 | −615 | −539 | −545 | 1.88×10¹⁵ |
| 600 | 10¹⁹ | −0.204 | −413 | −464 | −511 | −436 | −441 | 6.23×10¹⁵ |
| 600 | 3×10¹⁹ | −0.146 | −318 | −370 | −418 | −341 | −348 | 1.84×10¹⁶ |
| 600 | 10²⁰ | −0.080 | −212 | −270 | −318 | −239 | −248 | 5.74×10¹⁶ |
| 600 | 3×10²⁰ | −0.011 | −114 | −184 | −238 | −151 | −170 | 1.45×10¹⁷ |
| 600 | 10²¹ | +0.111 | −29 | −84 | −176 | −104 | −120 | 3.87×10¹⁷ |
| 900 | 10¹⁷ | −0.690 | −857 | −899 | −1022 | −883 | −892 | 4.91×10¹³ |
| 900 | 3×10¹⁷ | −0.605 | −762 | −805 | −928 | −789 | −798 | 1.47×10¹⁴ |
| 900 | 10¹⁸ | −0.511 | −659 | −701 | −824 | −685 | −694 | 4.91×10¹⁴ |
| 900 | 3×10¹⁸ | −0.426 | −564 | −606 | −730 | −590 | −599 | 1.47×10¹⁵ |
| 900 | 10¹⁹ | −0.332 | −460 | −503 | −626 | −487 | −496 | 4.89×10¹⁵ |
| 900 | 3×10¹⁹ | −0.246 | −366 | −408 | −533 | −393 | −402 | 1.45×10¹⁶ |
| 900 | 10²⁰ | −0.148 | −263 | −305 | −432 | −291 | −301 | 4.69×10¹⁶ |
| 900 | 3×10²⁰ | −0.050 | −171 | −210 | −347 | −203 | −214 | 1.30×10¹⁷ |
| 900 | 10²¹ | +0.098 | −117 | −97 | −263 | −120 | −116 | 3.83×10¹⁷ |

With four different tenths of the k-points left out of the fit, the mean S at 300 K and 10¹⁹ electrons per cm³ is −375.2, −375.1, −375.1 and −375.0.

### Limits

The error bar on a Seebeck coefficient from the bands alone is its largest change when a tenth of the k-points is left out of the fit. That covers the sampling alone, and not the functional or the model. Along [0 0 1] and (0.00, 0.96, 0.29) the holes' mass is over 3, so their motion that way would be by hopping, and band transport's values along it aren't to be believed. Two of the holes' bands meet within 0.1 eV of the edge. The series rounds such a crossing, which can move the mass by more than its error bar. U − J is 2.4 eV on Co d, as fixed by matching HSE06's moment in this compound. The moments were started parallel, which needn't be the lowest order, and the cell ended with 6.0 μB. The relaxed orderings of this polymorph have up to 8 in as many atoms, but this ordering had no larger a moment when it was relaxed than it has here. That state is kept at every temperature. That parts the two spins' edges by 2 meV for holes and 416 meV for electrons. Once heat disorders the moments both spins would count alike, which can double a band's effective density of states and add up to (k/e) ln 2 to the size of its Seebeck coefficient. Any open shell's filling is the one in which the run settled, and wasn't compared with others. No power factor is given. Moments that heat has disordered would scatter the carriers and change their bands, which this calculation leaves out. The electrons are so heavy that they may hop, and the Seebeck coefficient of a band then doesn't apply. The bands are taken as rigid, and as they are at 0 K. Whether the crystal can be doped so far, or survives these temperatures, isn't decided here.
